# Simulated properties of Mg3TeI10, polymorph S9

The nominal charges in Mg3TeI10 are Mg +2, Te +4 and I -1. A structure search gave the polymorphs and their orderings their names. “The learned potential” is the interatomic potential of that search. These logs supplement a report on the compound, whose other calculations supply the inputs that aren't derived here.

S9, an ordered state, as relaxed in r²SCAN+rVV10 with no U, in fractional coordinates:
P-1; a 7.224, b 11.042, c 14.594, α 102.6, β 99.4, γ 109.1
Mg 2i 0.101 0.200 0.500
Mg 2i 0.700 0.399 0.500
Mg 1f 0.500 0.000 0.500
Mg 1d 0.500 0.000 0.000
Te 2i 0.114 0.228 0.000
I 2i 0.969 0.351 0.380
I 2i 0.430 0.448 0.621
I 2i 0.294 0.353 0.875
I 2i 0.891 0.546 0.875
I 2i 0.500 0.751 0.877
I 2i 0.115 0.949 0.873
I 2i 0.301 0.850 0.123
I 2i 0.631 0.848 0.620
I 2i 0.170 0.750 0.379
I 2i 0.231 0.047 0.620
Mg has 6 I at 2.89–2.94 Å; Te has 6 I at 2.77–3.24 Å.
By those neighbours, the Mg polyhedra share edges with one another and form isolated groups and sheets; the Te polyhedra share edges with one another and form isolated groups. All the bonds between cations and anions together form chains and sheets.

A calculation below may use another cell or other axes, or relax the structure again.

## Thermal expansion and heat capacity of polymorph S9

The phonons here are calculated in the learned interatomic potential that was used for the structure search.

A harmonic crystal doesn't expand. A real one does because its frequencies change with strain, so that straining it can lower the phonons' free energy at the cost of some elastic energy. Two routes are taken. The first expands to first order about the static structure, which gives every direction. The second finds the least of the free energy over several volumes, which also gives the bulk modulus against temperature, but it keeps the static shape of the cell at each volume. Neither includes the change of frequency that the phonons' own amplitudes bring.

### Polymorph S9

The structure (P-1, 28 atoms) was taken from DFT and relaxed again in the learned potential, since phonons need a structure at rest in the forces that are used. Its volume went from 37.089 to 36.053 Å³ per atom, a change of −2.8%, and the furthest that an atom moved within the cell was 0.036 Å. The conventional cell is then a = 7.164, b = 10.951 and c = 14.423 Å, with α = 102.6°, β = 99.3° and γ = 109.1°.

The force constants come from moving each of the 28 atoms of the primitive cell by ±0.02 Å along three axes, in a supercell of 168 atoms whose shortest repeat is 18.6 Å. On a mesh of 12×8×6 wave vectors, which avoids Γ, the frequencies reach 8.34 THz and average 3.16 THz. As interpolated, the lowest is imaginary, at 0.17i THz, and the 0.02% of the modes that are imaginary or under 0.1 THz are left out of every sum.

The softest interpolated modes were calculated again in supercells that hold their wave vectors, which are given in the conventional cell's reciprocal axes.

| q | Atoms in the supercell | Lowest mode as interpolated (THz) | Calculated directly (THz) |
| --- | --- | --- | --- |
| (0, 0, 1/2) | 56 | 0.19i | 0.33 |

The mesh's modes are spread as follows, per atom of the crystal. Each mode is divided among the elements by their shares of its kinetic energy.

| Frequency (THz) | All | Mg | Te | I |
| --- | --- | --- | --- | --- |
| 0.00 to 0.28 | 0.0047 | 0.0002 | 0.0004 | 0.0040 |
| 0.28 to 0.56 | 0.0268 | 0.0011 | 0.0030 | 0.0227 |
| 0.56 to 0.83 | 0.0734 | 0.0026 | 0.0090 | 0.0618 |
| 0.83 to 1.11 | 0.1458 | 0.0049 | 0.0122 | 0.1288 |
| 1.11 to 1.39 | 0.2024 | 0.0055 | 0.0111 | 0.1858 |
| 1.39 to 1.67 | 0.2476 | 0.0082 | 0.0150 | 0.2244 |
| 1.67 to 1.95 | 0.2056 | 0.0120 | 0.0039 | 0.1897 |
| 1.95 to 2.22 | 0.3848 | 0.0084 | 0.0115 | 0.3650 |
| 2.22 to 2.50 | 0.2775 | 0.0073 | 0.0074 | 0.2629 |
| 2.50 to 2.78 | 0.1195 | 0.0039 | 0.0058 | 0.1099 |
| 2.78 to 3.06 | 0.2042 | 0.0044 | 0.0106 | 0.1893 |
| 3.06 to 3.33 | 0.1786 | 0.0005 | 0.0001 | 0.1779 |
| 3.33 to 3.61 | 0.0787 | 0.0020 | 0.0039 | 0.0729 |
| 3.61 to 3.89 | 0.0224 | 0.0046 | 0.0095 | 0.0083 |
| 3.89 to 4.17 | 0.0177 | 0.0023 | 0.0094 | 0.0060 |
| 4.17 to 4.45 | 0.0110 | 0.0009 | 0.0065 | 0.0036 |
| 4.45 to 4.72 | 0.0069 | 0.0008 | 0.0040 | 0.0022 |
| 4.72 to 5.00 | 0.0221 | 0.0004 | 0.0110 | 0.0107 |
| 5.00 to 5.28 | 0.1714 | 0.0874 | 0.0363 | 0.0476 |
| 5.28 to 5.56 | 0.1555 | 0.1029 | 0.0235 | 0.0291 |
| 5.56 to 5.84 | 0.0465 | 0.0346 | 0.0050 | 0.0069 |
| 5.84 to 6.11 | 0.0888 | 0.0754 | 0.0044 | 0.0090 |
| 6.11 to 6.39 | 0.0568 | 0.0444 | 0.0062 | 0.0062 |
| 6.39 to 6.67 | 0.0221 | 0.0197 | 0.0004 | 0.0020 |
| 6.67 to 6.95 | 0.0270 | 0.0247 | 0.0003 | 0.0020 |
| 6.95 to 7.22 | 0.0631 | 0.0550 | 0.0031 | 0.0050 |
| 7.22 to 7.50 | 0.0616 | 0.0571 | 0.0005 | 0.0040 |
| 7.50 to 7.78 | 0.0558 | 0.0522 | 0.0002 | 0.0033 |
| 7.78 to 8.06 | 0.0157 | 0.0147 | 0.0001 | 0.0010 |
| 8.06 to 8.34 | 0.0052 | 0.0047 | 0.0000 | 0.0005 |

#### Heat capacity and entropy

With x = hν/kT, a mode adds k·x²eˣ/(eˣ − 1)² to the heat capacity, k[x/(eˣ − 1) − ln(1 − e⁻ˣ)] to the entropy, and hν/2 + kT ln(1 − e⁻ˣ) to the free energy. These are averaged over the mesh, and given per atom. The mean square frequency is 13.70 THz², which corresponds to a Debye temperature of (h/k)·√(5⟨ν²⟩/3) = 229 K.

| T (K) | Free energy (meV) | Energy (meV) | Entropy (k) | Cv (k) | Cv (J/(g K)) |
| --- | --- | --- | --- | --- | --- |
| 0 | 19.58 | 19.58 | 0.0000 | 0.0000 | 0.0000 |
| 30 | 19.13 | 20.55 | 0.5498 | 1.0030 | 0.0794 |
| 40 | 18.51 | 21.58 | 0.8912 | 1.3722 | 0.1087 |
| 50 | 17.59 | 22.89 | 1.2294 | 1.6580 | 0.1313 |
| 75 | 14.09 | 27.03 | 2.0017 | 2.1391 | 0.1694 |
| 100 | 9.05 | 31.96 | 2.6589 | 2.4197 | 0.1917 |
| 125 | 2.70 | 37.37 | 3.2187 | 2.5898 | 0.2051 |
| 150 | −4.76 | 43.08 | 3.7011 | 2.6978 | 0.2137 |
| 200 | −22.49 | 54.99 | 4.4959 | 2.8187 | 0.2233 |
| 250 | −43.28 | 67.28 | 5.1322 | 2.8802 | 0.2281 |
| 300 | −66.56 | 79.78 | 5.6607 | 2.9152 | 0.2309 |
| 350 | −91.95 | 92.39 | 6.1118 | 2.9369 | 0.2326 |
| 400 | −119.15 | 105.07 | 6.5049 | 2.9512 | 0.2338 |
| 450 | −147.94 | 117.81 | 6.8531 | 2.9611 | 0.2345 |
| 500 | −178.15 | 130.59 | 7.1655 | 2.9683 | 0.2351 |
| 600 | −242.31 | 156.21 | 7.7076 | 2.9777 | 0.2359 |
| 700 | −310.75 | 181.90 | 8.1671 | 2.9834 | 0.2363 |
| 800 | −382.89 | 207.62 | 8.5657 | 2.9871 | 0.2366 |
| 900 | −458.25 | 233.37 | 8.9177 | 2.9897 | 0.2368 |
| 1000 | −536.48 | 259.15 | 9.2328 | 2.9915 | 0.2370 |

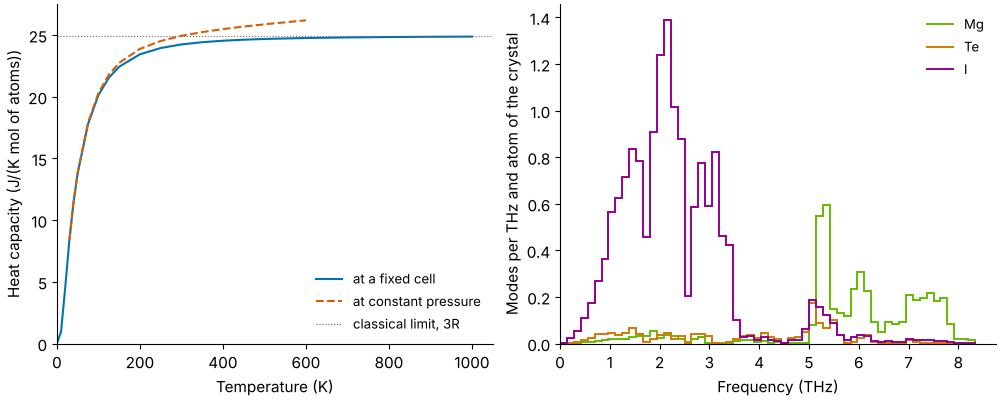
The lattice's heat capacity in S9 (left), and the density of the phonons from which it comes, divided among the elements by their shares of each mode's kinetic energy (right). The curve at constant pressure ends before the strain from warming passes 1.7% in the mean or 3% in one direction.

#### Stiffness

The cell was strained by ±0.6% in each of the six Voigt directions, with shears as engineering strains, and its atoms were relaxed each time. x, y and z are the Cartesian axes in which the conventional cell's unit vectors are a = (−1.000, 0.000, 0.000), b = (0.327, −0.945, 0.000), c = (0.162, 0.287, 0.944). Stresses are in GPa, and positive in tension.

| Strain | xx | yy | zz | yz | xz | xy | Energy (meV/atom) | Largest shift (Å) |
| --- | --- | --- | --- | --- | --- | --- | --- | --- |
| +xx | 0.245 | 0.070 | 0.033 | 0.000 | −0.008 | 0.000 | 0.167 | 0.009 |
| −xx | −0.256 | −0.074 | −0.035 | 0.000 | 0.009 | 0.000 | 0.172 | 0.009 |
| +yy | 0.071 | 0.234 | 0.035 | 0.000 | 0.009 | 0.000 | 0.161 | 0.011 |
| −yy | −0.073 | −0.249 | −0.038 | 0.000 | −0.009 | 0.000 | 0.167 | 0.010 |
| +zz | 0.031 | 0.034 | 0.128 | 0.000 | 0.001 | 0.000 | 0.089 | 0.008 |
| −zz | −0.036 | −0.039 | −0.141 | 0.000 | −0.001 | 0.000 | 0.095 | 0.008 |
| +yz | 0.000 | 0.000 | −0.002 | 0.030 | −0.001 | 0.007 | 0.021 | 0.010 |
| −yz | 0.000 | 0.000 | −0.002 | −0.030 | −0.001 | −0.007 | 0.021 | 0.010 |
| +xz | −0.009 | 0.009 | −0.001 | 0.000 | 0.030 | 0.000 | 0.021 | 0.009 |
| −xz | 0.008 | −0.009 | −0.003 | 0.000 | −0.028 | 0.000 | 0.020 | 0.009 |
| +xy | −0.002 | −0.001 | 0.000 | 0.007 | 0.000 | 0.088 | 0.060 | 0.008 |
| −xy | −0.002 | −0.001 | 0.000 | −0.007 | 0.000 | −0.088 | 0.060 | 0.008 |

Each column of the stiffness is the difference between two such stresses over 0.012. So C₁₁ = (0.245 − (−0.256))/0.012 = 41.7 GPa. Making the matrix symmetric and giving it the relaxed structure's symmetry changes no entry by more than 0.1 GPa.

| C (GPa) | xx | yy | zz | yz | xz | xy |
| --- | --- | --- | --- | --- | --- | --- |
| xx | 41.7 | 12.0 | 5.6 | 0.0 | −1.4 | 0.0 |
| yy | 12.0 | 40.2 | 6.1 | 0.0 | 1.5 | 0.0 |
| zz | 5.6 | 6.1 | 22.5 | 0.0 | 0.2 | 0.0 |
| yz | 0.0 | 0.0 | 0.0 | 5.0 | 0.0 | 1.1 |
| xz | −1.4 | 1.5 | 0.2 | 0.0 | 4.9 | 0.0 |
| xy | 0.0 | 0.0 | 0.0 | 1.1 | 0.0 | 14.7 |

Its least eigenvalue is 4.7 GPa, so it resists every strain. Its inverse is the compliance S, and one over the sum of S's upper left nine entries is the static bulk modulus under even pressure, 15.0 GPa.

#### Grüneisen parameters

The force constants were calculated again in each of the twelve strained cells. A mode with eigenvector e and angular frequency ω then has γᵢ = −⟨e|∂D/∂εᵢ|e⟩/(2ω²) = −∂ln ω/∂εᵢ, where D is the dynamical matrix, and its volume parameter is the mean of γ along x, y and z. The optical modes at Γ are these. Modes within 0.005 THz share their mean. No separate long-range electric term is added to the phonons, so the splitting of longitudinal from transverse optical modes is missing at Γ and rough near it.

| Mode | THz | Mostly | γ xx | γ yy | γ zz | γ volume |
| --- | --- | --- | --- | --- | --- | --- |
| 4 | 0.49 | I 86% | 3.04 | 1.70 | 9.21 | 4.65 |
| 5 | 0.51 | I 86% | 1.81 | 2.63 | 9.14 | 4.53 |
| 6 | 0.99 | I 88% | 1.98 | 1.70 | 4.71 | 2.80 |
| 7 | 1.08 | I 85% | 2.63 | 2.73 | 9.07 | 4.81 |
| 8 | 1.11 | I 84% | 2.83 | 1.93 | 1.82 | 2.20 |
| 9 | 1.12 | I 98% | 2.83 | 1.93 | 1.82 | 2.20 |
| 10 | 1.24 | I 97% | 1.04 | 1.95 | 1.37 | 1.45 |
| 11 | 1.31 | I 94% | 1.09 | 2.21 | 0.81 | 1.37 |
| 12 | 1.35 | I 95% | 2.65 | 0.88 | 0.90 | 1.48 |
| 13 | 1.36 | I 95% | 4.56 | 3.28 | 1.48 | 3.11 |
| 14 | 1.44 | I 93% | 0.84 | 1.89 | 2.16 | 1.63 |
| 15 | 1.45 | I 93% | 0.84 | 1.57 | 2.07 | 1.49 |
| 16 | 1.55 | I 87% | 1.14 | 1.90 | 1.68 | 1.57 |
| 17 | 1.57 | I 78% | 1.46 | 2.47 | 1.20 | 1.71 |
| 18 | 1.59 | I 89% | 1.06 | 1.92 | 0.60 | 1.20 |
| 19 | 1.69 | I 96% | 1.95 | 3.00 | 1.14 | 2.03 |
| 20 | 1.86 | I 97% | 1.49 | 0.34 | 0.78 | 0.87 |
| 21 | 1.88 | I 92% | 1.75 | 0.61 | 0.14 | 0.83 |
| 22 | 1.88 | I 90% | 1.75 | 0.61 | 0.14 | 0.83 |
| 23 | 1.90 | I 95% | 2.07 | 0.94 | 0.53 | 1.18 |
| 24 | 1.91 | I 92% | 2.02 | 0.85 | 0.41 | 1.10 |
| 25 | 1.92 | I 96% | 0.75 | 0.17 | 1.04 | 0.65 |
| 26 | 1.94 | I 99% | 0.06 | 1.46 | 0.95 | 0.82 |
| 27 | 1.95 | I 99% | 1.45 | 0.18 | 1.00 | 0.88 |
| 28 | 2.01 | I 79% | −0.05 | 1.01 | 0.97 | 0.65 |
| 29 | 2.04 | I 85% | 0.53 | 1.17 | 0.68 | 0.79 |
| 30 | 2.05 | I 98% | 0.53 | 1.17 | 0.68 | 0.79 |
| 31 | 2.07 | I 99% | 1.20 | 1.94 | 0.43 | 1.19 |
| 32 | 2.18 | I 97% | 1.70 | 0.89 | 1.04 | 1.21 |
| 33 | 2.22 | I 92% | 0.99 | 0.99 | 0.32 | 0.77 |
| 34 | 2.24 | I 95% | 1.18 | 2.33 | 0.58 | 1.36 |
| 35 | 2.25 | I 96% | 1.05 | 2.39 | 0.75 | 1.40 |
| 36 | 2.29 | I 94% | 1.16 | 1.80 | 0.92 | 1.30 |
| 37 | 2.30 | I 97% | 1.22 | 2.49 | 1.18 | 1.63 |
| 38 | 2.34 | I 95% | 1.58 | 0.66 | 1.22 | 1.15 |
| 39 | 2.34 | I 90% | 1.58 | 0.66 | 1.22 | 1.15 |
| 40 | 2.36 | I 92% | 0.58 | 0.58 | 0.80 | 0.65 |
| 41 | 2.40 | I 93% | 0.88 | 0.99 | 0.31 | 0.73 |
| 42 | 2.41 | I 97% | 1.49 | 0.21 | 0.36 | 0.69 |
| 43 | 2.42 | I 97% | 1.57 | 0.30 | 0.41 | 0.76 |
| 44 | 2.43 | I 96% | 1.02 | 0.79 | 0.35 | 0.72 |
| 45 | 2.44 | I 92% | 1.45 | 1.34 | 0.93 | 1.24 |
| 46 | 2.67 | I 81% | 0.68 | 1.32 | 0.79 | 0.93 |
| 47 | 2.69 | I 93% | 0.42 | 1.50 | 0.52 | 0.81 |
| 48 | 2.69 | I 94% | 0.42 | 1.50 | 0.52 | 0.81 |
| 49 | 2.80 | I 94% | 0.58 | 0.65 | 0.40 | 0.54 |
| 50 | 2.81 | I 95% | 0.63 | 0.70 | 0.42 | 0.59 |
| 51 | 2.90 | I 80% | 0.57 | 1.68 | 0.75 | 1.00 |
| 52 | 2.93 | I 89% | 0.60 | 1.17 | 0.83 | 0.87 |
| 53 | 2.98 | I 99% | 0.72 | 0.71 | 0.65 | 0.70 |
| 54 | 3.14 | I 100% | 0.50 | 1.10 | 0.57 | 0.72 |
| 55 | 3.15 | I 100% | 0.50 | 1.07 | 0.57 | 0.72 |
| 56 | 3.16 | I 100% | 1.54 | 0.70 | 0.38 | 0.87 |
| 57 | 3.16 | I 100% | 1.54 | 0.70 | 0.38 | 0.87 |
| 58 | 3.30 | I 100% | 0.75 | 0.69 | 0.80 | 0.75 |
| 59 | 3.39 | I 99% | 1.14 | 0.05 | 0.25 | 0.48 |
| 60 | 3.48 | I 99% | 1.17 | 0.26 | 0.42 | 0.62 |
| 61 | 3.54 | I 42% | 1.68 | 2.28 | 0.45 | 1.47 |
| 62 | 4.27 | Te 66% | 0.94 | −0.01 | 0.22 | 0.38 |
| 63 | 4.88 | I 58% | 0.00 | 0.26 | 0.24 | 0.17 |
| 64 | 5.02 | Te 51% | 0.15 | 0.41 | 0.26 | 0.28 |
| 65 | 5.15 | Mg 87% | 2.94 | 1.65 | 0.51 | 1.70 |
| 66 | 5.17 | Mg 86% | 3.50 | 1.32 | 0.56 | 1.79 |
| 67 | 5.28 | Mg 90% | 0.93 | 2.37 | 0.67 | 1.32 |
| 68 | 5.29 | Mg 89% | 0.73 | 3.21 | 0.57 | 1.51 |
| 69 | 5.30 | Mg 90% | 1.50 | 2.12 | 0.66 | 1.43 |
| 70 | 5.31 | Mg 88% | 1.50 | 2.12 | 0.66 | 1.43 |
| 71 | 5.34 | Te 49% | 0.57 | 0.46 | 0.25 | 0.43 |
| 72 | 5.49 | Te 55% | 0.14 | 0.29 | 0.24 | 0.22 |
| 73 | 5.86 | Mg 91% | 0.81 | 1.98 | 0.53 | 1.11 |
| 74 | 5.90 | Mg 91% | 0.77 | 1.99 | 0.56 | 1.11 |
| 75 | 5.91 | Mg 91% | 0.48 | 2.44 | 0.55 | 1.16 |
| 76 | 6.12 | Mg 89% | 3.41 | −0.53 | 0.35 | 1.08 |
| 77 | 6.19 | Mg 85% | 1.90 | 0.35 | 0.36 | 0.87 |
| 78 | 6.19 | Mg 70% | 1.90 | 0.35 | 0.36 | 0.87 |
| 79 | 7.01 | Mg 80% | 1.22 | 0.04 | 0.28 | 0.51 |
| 80 | 7.12 | Mg 95% | 1.19 | 0.88 | 0.32 | 0.79 |
| 81 | 7.13 | Mg 93% | 1.06 | 0.84 | 0.33 | 0.75 |
| 82 | 7.17 | Mg 94% | 0.15 | 1.67 | 0.28 | 0.70 |
| 83 | 7.21 | Mg 93% | 0.52 | 1.33 | 0.32 | 0.72 |
| 84 | 8.36 | Mg 90% | 1.18 | 1.14 | −0.04 | 0.76 |

Over the whole mesh, with the branches numbered by frequency at each wave vector:

| Branch | Range (THz) | Mean γ | Its standard deviation | Heat capacity at 300 K (k) | Mostly |
| --- | --- | --- | --- | --- | --- |
| 1 | 0.17i to 0.85 | 3.18 | 0.89 | 0.982 | I 83% |
| 2 | 0.11 to 0.91 | 3.25 | 0.85 | 0.999 | I 84% |
| 3 | 0.19 to 0.99 | 2.95 | 0.65 | 0.999 | I 86% |
| 4 | 0.35 to 1.04 | 2.84 | 0.73 | 0.998 | I 86% |
| 5 | 0.45 to 1.08 | 2.69 | 0.66 | 0.998 | I 89% |
| 6 | 0.75 to 1.15 | 2.66 | 0.69 | 0.998 | I 89% |
| 7 | 0.92 to 1.18 | 2.36 | 0.61 | 0.998 | I 90% |
| 8 | 1.01 to 1.22 | 2.08 | 0.41 | 0.997 | I 91% |
| 9 | 1.06 to 1.27 | 1.93 | 0.34 | 0.997 | I 92% |
| 10 | 1.14 to 1.30 | 1.79 | 0.25 | 0.997 | I 92% |
| 11 | 1.23 to 1.38 | 1.74 | 0.25 | 0.996 | I 92% |
| 12 | 1.27 to 1.43 | 1.81 | 0.35 | 0.996 | I 91% |
| 13 | 1.32 to 1.46 | 1.69 | 0.35 | 0.996 | I 91% |
| 14 | 1.36 to 1.48 | 1.56 | 0.34 | 0.996 | I 91% |
| 15 | 1.40 to 1.52 | 1.43 | 0.21 | 0.995 | I 89% |
| 16 | 1.45 to 1.55 | 1.47 | 0.18 | 0.995 | I 90% |
| 17 | 1.49 to 1.59 | 1.42 | 0.25 | 0.995 | I 92% |
| 18 | 1.52 to 1.64 | 1.30 | 0.16 | 0.995 | I 92% |
| 19 | 1.55 to 1.69 | 1.42 | 0.21 | 0.994 | I 92% |
| 20 | 1.61 to 1.81 | 1.31 | 0.22 | 0.994 | I 91% |
| 21 | 1.64 to 1.88 | 1.06 | 0.23 | 0.993 | I 91% |
| 22 | 1.65 to 1.92 | 0.94 | 0.22 | 0.993 | I 92% |
| 23 | 1.73 to 1.94 | 0.92 | 0.18 | 0.993 | I 93% |
| 24 | 1.79 to 1.96 | 0.93 | 0.16 | 0.993 | I 93% |
| 25 | 1.81 to 1.98 | 0.95 | 0.12 | 0.992 | I 93% |
| 26 | 1.86 to 2.02 | 0.97 | 0.20 | 0.992 | I 94% |
| 27 | 1.89 to 2.05 | 1.00 | 0.19 | 0.992 | I 95% |
| 28 | 1.91 to 2.06 | 1.04 | 0.13 | 0.991 | I 95% |
| 29 | 1.97 to 2.10 | 1.08 | 0.17 | 0.991 | I 95% |
| 30 | 1.99 to 2.13 | 1.02 | 0.16 | 0.991 | I 95% |
| 31 | 2.04 to 2.14 | 1.01 | 0.13 | 0.991 | I 95% |
| 32 | 2.05 to 2.18 | 0.96 | 0.14 | 0.991 | I 94% |
| 33 | 2.08 to 2.22 | 0.96 | 0.15 | 0.990 | I 94% |
| 34 | 2.09 to 2.25 | 1.02 | 0.18 | 0.990 | I 95% |
| 35 | 2.13 to 2.26 | 1.01 | 0.23 | 0.990 | I 95% |
| 36 | 2.15 to 2.30 | 1.04 | 0.22 | 0.990 | I 95% |
| 37 | 2.16 to 2.32 | 1.08 | 0.19 | 0.989 | I 96% |
| 38 | 2.17 to 2.33 | 1.09 | 0.24 | 0.989 | I 95% |
| 39 | 2.19 to 2.36 | 1.04 | 0.22 | 0.989 | I 95% |
| 40 | 2.24 to 2.41 | 1.08 | 0.22 | 0.988 | I 95% |
| 41 | 2.31 to 2.47 | 1.04 | 0.20 | 0.988 | I 95% |
| 42 | 2.37 to 2.49 | 1.09 | 0.14 | 0.988 | I 94% |
| 43 | 2.40 to 2.51 | 1.11 | 0.14 | 0.987 | I 94% |
| 44 | 2.41 to 2.59 | 1.14 | 0.20 | 0.987 | I 94% |
| 45 | 2.43 to 2.69 | 0.82 | 0.17 | 0.986 | I 95% |
| 46 | 2.56 to 2.76 | 0.81 | 0.10 | 0.985 | I 90% |
| 47 | 2.65 to 2.80 | 0.73 | 0.12 | 0.984 | I 91% |
| 48 | 2.69 to 2.82 | 0.65 | 0.13 | 0.984 | I 93% |
| 49 | 2.77 to 2.89 | 0.67 | 0.14 | 0.983 | I 93% |
| 50 | 2.79 to 2.90 | 0.76 | 0.14 | 0.983 | I 92% |
| 51 | 2.88 to 2.94 | 0.95 | 0.09 | 0.982 | I 88% |
| 52 | 2.92 to 2.99 | 0.81 | 0.07 | 0.981 | I 95% |
| 53 | 2.98 to 3.04 | 0.86 | 0.07 | 0.981 | I 95% |
| 54 | 3.07 to 3.17 | 0.80 | 0.07 | 0.979 | I 100% |
| 55 | 3.11 to 3.18 | 0.76 | 0.07 | 0.979 | I 100% |
| 56 | 3.15 to 3.21 | 0.72 | 0.05 | 0.979 | I 100% |
| 57 | 3.16 to 3.25 | 0.79 | 0.07 | 0.978 | I 100% |
| 58 | 3.21 to 3.30 | 0.83 | 0.08 | 0.978 | I 100% |
| 59 | 3.37 to 3.48 | 0.51 | 0.02 | 0.975 | I 98% |
| 60 | 3.42 to 3.50 | 0.55 | 0.06 | 0.975 | I 98% |
| 61 | 3.57 to 4.01 | 1.17 | 0.20 | 0.970 | Te 44% |
| 62 | 4.06 to 4.84 | 0.53 | 0.19 | 0.960 | Te 58% |
| 63 | 4.88 to 5.13 | 0.39 | 0.42 | 0.948 | I 48% |
| 64 | 5.02 to 5.15 | 0.42 | 0.38 | 0.947 | I 45% |
| 65 | 5.10 to 5.25 | 1.13 | 0.60 | 0.945 | Mg 55% |
| 66 | 5.16 to 5.26 | 1.39 | 0.42 | 0.944 | Mg 73% |
| 67 | 5.20 to 5.30 | 1.39 | 0.33 | 0.943 | Mg 78% |
| 68 | 5.24 to 5.31 | 1.32 | 0.28 | 0.943 | Mg 77% |
| 69 | 5.27 to 5.34 | 1.28 | 0.28 | 0.942 | Mg 78% |
| 70 | 5.30 to 5.39 | 1.15 | 0.34 | 0.941 | Mg 73% |
| 71 | 5.36 to 5.56 | 0.93 | 0.48 | 0.939 | Mg 54% |
| 72 | 5.41 to 5.71 | 0.83 | 0.44 | 0.937 | Mg 49% |
| 73 | 5.53 to 6.06 | 1.12 | 0.28 | 0.932 | Mg 80% |
| 74 | 5.77 to 6.13 | 1.06 | 0.13 | 0.928 | Mg 86% |
| 75 | 5.86 to 6.21 | 0.98 | 0.13 | 0.926 | Mg 83% |
| 76 | 5.92 to 6.36 | 0.95 | 0.13 | 0.923 | Mg 81% |
| 77 | 5.98 to 6.76 | 0.90 | 0.12 | 0.920 | Mg 81% |
| 78 | 6.15 to 6.99 | 0.84 | 0.13 | 0.912 | Mg 87% |
| 79 | 6.68 to 7.20 | 0.65 | 0.19 | 0.902 | Mg 89% |
| 80 | 6.88 to 7.40 | 0.62 | 0.11 | 0.898 | Mg 88% |
| 81 | 7.00 to 7.49 | 0.68 | 0.08 | 0.894 | Mg 92% |
| 82 | 7.20 to 7.64 | 0.67 | 0.07 | 0.890 | Mg 92% |
| 83 | 7.25 to 7.78 | 0.66 | 0.06 | 0.885 | Mg 94% |
| 84 | 7.65 to 8.34 | 0.68 | 0.08 | 0.878 | Mg 93% |

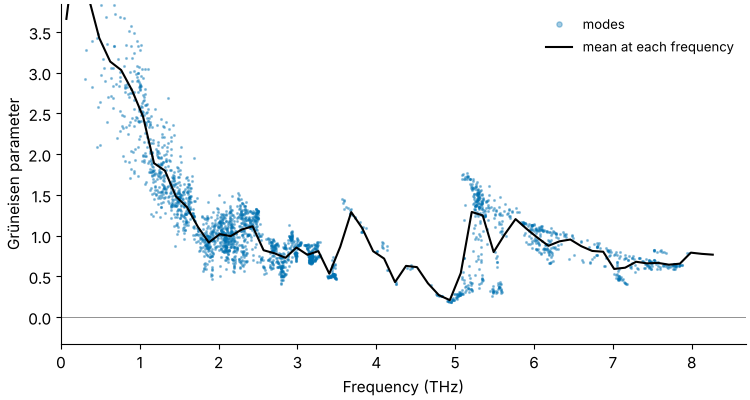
The volume Grüneisen parameters of 2,500 modes of S9 picked at random from the mesh, of which 18 lie outside the plot. A positive one softens as the crystal swells. Modes with a negative one hold 0.0% of the heat capacity at 300 K.

#### Expansion to first order

Warming at a fixed cell builds up a thermal pressure, positive in compression, whose slope with temperature is Σ c·γᵢ/V over the modes, where c is a mode's heat capacity. Letting the cell yield turns that into α = S·Σ c·γ/V. At 300 K, Cv = 2.9152 k per atom and V = 36.053 Å³ per atom, so Cv/V = 1.1164 MPa/K.

| Direction | γ, weighted by heat capacity | Thermal pressure's slope (MPa/K) | α (10⁻⁶/K) |
| --- | --- | --- | --- |
| xx | 1.305 | 1.457 | 23.27 |
| yy | 1.307 | 1.459 | 24.03 |
| zz | 0.958 | 1.069 | 35.28 |
| yz | 0.002 | 0.002 | 0.61 |
| xz | 0.006 | 0.006 | −0.71 |
| xy | −0.002 | −0.002 | −0.14 |

The first three add up to a volume coefficient of 82.6×10⁻⁶/K, and the shears are engineering strains. The tensor's principal values are 23.3, 24.0, 35.3×10⁻⁶/K. Zero-point motion alone swells the static cell by 0.49% in volume. The heat capacity at constant pressure adds T·V·α·C·α, which is 0.0836 k per atom at 300 K.

| T (K) | γ = αBV/Cv | α along a (10⁻⁶/K) | along b | along c | α volume | Volume over the static one (%) | Cp (J/(K mol of atoms)) |
| --- | --- | --- | --- | --- | --- | --- | --- |
| 30 | 1.569 | 9.12 | 9.15 | 20.26 | 40.07 | 0.548 | 8.355 |
| 40 | 1.420 | 11.85 | 12.05 | 24.07 | 49.61 | 0.593 | 11.441 |
| 50 | 1.337 | 13.92 | 14.27 | 26.58 | 56.42 | 0.646 | 13.838 |
| 75 | 1.231 | 17.45 | 18.00 | 30.02 | 67.03 | 0.802 | 17.897 |
| 100 | 1.183 | 19.54 | 20.18 | 31.66 | 72.84 | 0.978 | 20.296 |
| 125 | 1.157 | 20.82 | 21.50 | 32.56 | 76.25 | 1.164 | 21.778 |
| 150 | 1.142 | 21.63 | 22.33 | 33.09 | 78.38 | 1.358 | 22.741 |
| 200 | 1.125 | 22.54 | 23.26 | 33.66 | 80.73 | 1.756 | 23.878 |
| 250 | 1.117 | 23.00 | 23.73 | 33.94 | 81.91 | 2.163 | 24.516 |
| 300 | 1.113 | 23.27 | 23.99 | 34.09 | 82.58 | 2.575 | 24.933 |
| 350 | 1.110 | 23.43 | 24.16 | 34.19 | 83.00 | 2.989 | 25.238 |
| 400 | 1.109 | 23.54 | 24.27 | 34.25 | 83.27 | 3.404 | 25.481 |
| 450 | 1.107 | 23.62 | 24.34 | 34.29 | 83.46 | 3.821 | 25.686 |
| 500 | 1.106 | 23.67 | 24.40 | 34.32 | 83.59 | 4.239 | 25.868 |
| 600 | 1.105 | 23.74 | 24.47 | 34.36 | 83.77 | 5.076 | 26.191 |

Under 30 K the mesh is too coarse for the few modes that count. By 700 K the strain from warming has passed 1.7% in the mean or 3% in one direction, and a theory of first order gives no value.

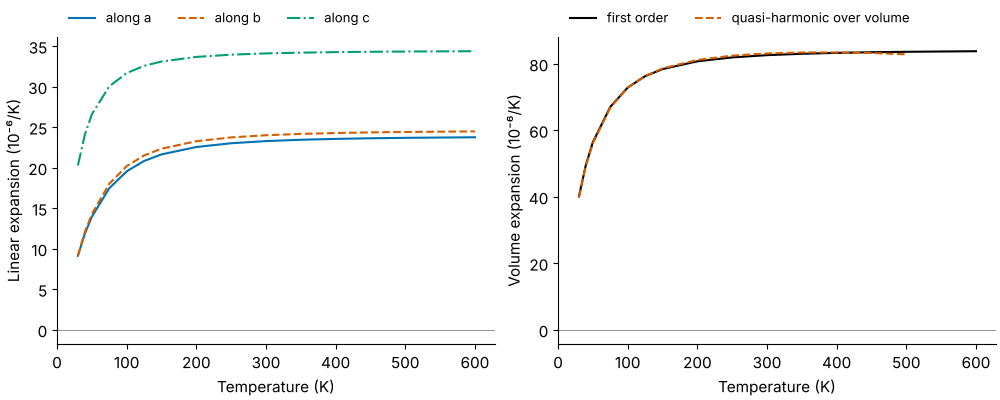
The coefficients of thermal expansion of S9, along the conventional cell's axes to first order (left) and of its volume (right). The first-order curves end before the strain from warming passes 1.7% in the mean or 3% in one direction. The quasi-harmonic curve ends where its least free energy leaves the volumes in the fit, or at 1,000 K.

#### The quasi-harmonic approximation over volume

At each of these volumes the cell's shape and the atoms were relaxed in the static potential, and the phonons were calculated again. Energies are in meV per atom, the static one being measured from the static minimum.

| Change (%) | Volume (Å³/atom) | Static energy | Static pressure (GPa) | Lowest mode (THz) | Mean (THz) | Phonons' free energy at 0 K | 300 K | 600 K | 900 K | In the fit |
| --- | --- | --- | --- | --- | --- | --- | --- | --- | --- | --- |
| −3.5 | 34.791 | 2.34 | 0.630 | 0.02i | 3.261 | 20.23 | −63.40 | −236.10 | −448.97 | yes |
| −2.0 | 35.332 | 0.73 | 0.334 | 0.08i | 3.214 | 19.94 | −64.80 | −238.84 | −453.07 | yes |
| −1.0 | 35.693 | 0.18 | 0.159 | 0.13i | 3.184 | 19.75 | −65.68 | −240.57 | −455.65 | yes |
| 0.0 | 36.053 | 0.00 | 0.000 | 0.17i | 3.156 | 19.58 | −66.56 | −242.30 | −458.25 | yes |
| 1.0 | 36.414 | 0.16 | −0.143 | 0.21i | 3.130 | 19.42 | −67.43 | −244.01 | −460.80 | yes |
| 2.0 | 36.774 | 0.63 | −0.270 | 0.23i | 3.105 | 19.26 | −68.27 | −245.67 | −463.29 | yes |
| 3.5 | 37.315 | 1.83 | −0.434 | 0.26i | 3.073 | 19.06 | −69.39 | −247.87 | −466.56 | yes |
| 5.0 | 37.856 | 3.53 | −0.568 | 0.29i | 3.044 | 18.88 | −70.40 | −249.84 | −469.48 | yes |
| 7.0 | 38.577 | 6.42 | −0.707 | 0.33i | 3.012 | 18.69 | −71.58 | −252.13 | −472.88 | no |
| 9.5 | 39.478 | 10.73 | −0.815 | 0.37i | 2.982 | 18.50 | −72.73 | −254.32 | −476.08 | no |

Modes that are imaginary or under 0.1 THz are left out of the sums, and take their entropy with them. So the fit uses the longest run of volumes round the static one in which a real lowest mode keeps a third of its frequency, the share that is left out changes by under 0.05%, the cell relaxed, and the results lie on smooth curves.

The static energy is fitted by a third-order Birch–Murnaghan curve, which gives the calculated pressures within 0.01 GPa, and the phonons' free energy by a parabola, which misses it at 300 K by at most 0.043 meV per atom. Their sum F is least at the equilibrium volume. There B = V·∂²F/∂V², α = (∂s/∂V)/B with s the entropy, and Cp = Cv + T·V·B·α².

| T (K) | Volume (Å³/atom) | B (GPa) | α volume (10⁻⁶/K) | The same to first order | Cp (J/(K mol of atoms)) |
| --- | --- | --- | --- | --- | --- |
| 0 | 36.2294 | 14.8 | 0.0 | 0.0 | 0.000 |
| 50 | 36.2845 | 14.6 | 56.1 | 56.4 | 13.896 |
| 75 | 36.3412 | 14.4 | 66.8 | 67.0 | 17.949 |
| 100 | 36.4048 | 14.2 | 72.8 | 72.8 | 20.337 |
| 125 | 36.4730 | 14.1 | 76.3 | 76.3 | 21.806 |
| 150 | 36.5435 | 13.9 | 78.6 | 78.4 | 22.757 |
| 200 | 36.6898 | 13.6 | 81.1 | 80.7 | 23.866 |
| 250 | 36.8407 | 13.3 | 82.4 | 81.9 | 24.476 |
| 300 | 36.9932 | 13.1 | 83.1 | 82.6 | 24.861 |
| 350 | 37.1480 | 12.8 | 83.4 | 83.0 | 25.132 |
| 400 | 37.3027 | 12.5 | 83.4 | 83.3 | 25.335 |
| 450 | 37.4590 | 12.3 | 83.2 | 83.5 | 25.496 |
| 500 | 37.6145 | 12.1 | 82.8 | 83.6 | 25.628 |

By 600 K the least free energy has left the volumes in the fit, and no value is given.

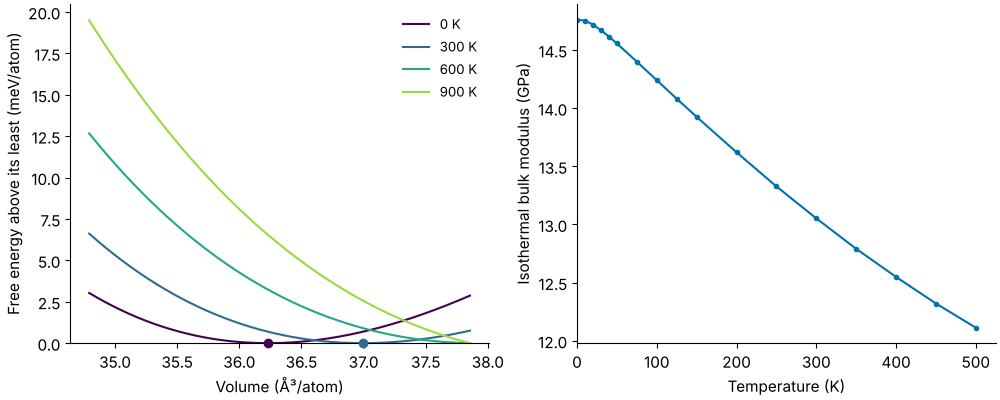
The fitted quasi-harmonic free energy of S9 against volume, each curve measured from its own lowest value, with a dot on each minimum that lies inside the range (left). The bulk modulus is the curvature at the minimum (right).

#### Error bars

The first-order calculation was repeated with a supercell of 84 atoms, a mesh of 8×6×4 and strains of ±1.0%. Its lowest mode is 0.39i THz. At 300 K the two runs give the following.

| Run | α along a (10⁻⁶/K) | along b | along c | α volume | γ = αBV/Cv | Static B (GPa) | Cp (J/(K mol of atoms)) | Entropy (J/(K mol of atoms)) |
| --- | --- | --- | --- | --- | --- | --- | --- | --- |
| Main | 23.27 | 23.99 | 34.09 | 82.58 | 1.11 | 15.05 | 24.93 | 47.07 |
| Repeated | 23.64 | 23.55 | 35.38 | 83.90 | 1.13 | 15.05 | 24.93 | 47.02 |

The fit over volume was repeated without an outer volume.

| Fit | B (GPa) | α volume (10⁻⁶/K) |
| --- | --- | --- |
| All volumes | 13.05 | 83.09 |
| Without the smallest | 13.29 | 81.22 |
| Without the largest | 12.74 | 87.78 |

| Value | Source | Arithmetic | Change |
| --- | --- | --- | --- |
| Volume expansion, first order (10⁻⁶/K) | supercell, mesh and strain | 83.90 − 82.58 | 1.32 |
| Volume expansion, first order (10⁻⁶/K) | the two theories | 83.09 − 82.58 | 0.51 |
| Volume expansion, quasi-harmonic over volume (10⁻⁶/K) | the two theories | 82.58 − 83.09 | −0.51 |
| Volume expansion, quasi-harmonic over volume (10⁻⁶/K) | the fit's range | 87.78 − 83.09 | 4.69 |
| Grüneisen parameter, αBV/Cv | supercell, mesh and strain | 1.13 − 1.11 | 0.02 |
| Grüneisen parameter, αBV/Cv | the two theories | 0.51 × 0.0135, which is BV/Cv in 10⁶ K | 0.01 |
| Cp (J/(K mol of atoms)) | supercell, mesh and strain | 24.93 − 24.93 | 0.00 |
| Cp (J/(K mol of atoms)) | the expansion's bar | 2 × 1.42/82.58 × 0.69, which is Cp − Cv | 0.02 |
| Vibrational entropy (J/(K mol of atoms)) | supercell, mesh and strain | 47.02 − 47.07 | −0.05 |
| Static bulk modulus (GPa) | supercell, mesh and strain | 15.05 − 15.05 | 0.00 |
| Bulk modulus, quasi-harmonic over volume (GPa) | the fit's range | 12.74 − 13.05 | −0.31 |

A value's bar is the root of the sum of the squares of its changes, and at least one in the last place that is printed.

### The polymorph's values

| At 300 K | Value | Error bar | The bar covers |
| --- | --- | --- | --- |
| Volume expansion, first order (10⁻⁶/K) | 82.6 | ±1.4 | supercell, mesh and strain; the two theories |
| Volume expansion, quasi-harmonic over volume (10⁻⁶/K) | 83.1 | ±4.7 | the two theories; the fit's range |
| Grüneisen parameter, αBV/Cv | 1.11 | ±0.02 | supercell, mesh and strain; the two theories |
| Cp (J/(K mol of atoms)) | 24.93 | ±0.02 | supercell, mesh and strain; the expansion's bar |
| Vibrational entropy (J/(K mol of atoms)) | 47.07 | ±0.05 | supercell, mesh and strain |
| Static bulk modulus (GPa) | 15.0 | ±0.1 | supercell, mesh and strain |
| Bulk modulus, quasi-harmonic over volume (GPa) | 13.1 | ±0.3 | the fit's range |
| Cp (J/(g K)) | 0.238 | ±0.001 | supercell, mesh and strain; the expansion's bar |
| Debye temperature of the hot limit, from the mean square frequency (K) | 229 | not calculated | nothing |

The linear expansion of S9 at 300 K, to first order and in 10⁻⁶/K, is:

| Run | Along a | Along b | Along c | Least principal value | Middle | Greatest |
| --- | --- | --- | --- | --- | --- | --- |
| Main | 23.3 | 24.0 | 34.1 | 23.3 | 24.0 | 35.3 |
| Repeated with other settings | 23.6 | 23.6 | 35.4 | 23.5 | 23.6 | 36.7 |

As a test, six supercells were drawn from the harmonic phonons' own distribution of displacements, with zero-point motion. This is the rms force that the harmonic constants miss in them, as a share of the whole, at the first of 100, 300 and 600 K where it passes 40%. A large share need not shift an element's mean frequency much.

| T (K) | All atoms of S9 | Mg | Te | I |
| --- | --- | --- | --- | --- |
| 600 | 42% | 49% | 31% | 41% |

No bar covers anharmonicity beyond the quasi-harmonic level or the functional's error. With the force constants interpolated between the supercell's own wave vectors, S9 has imaginary modes down to 0.19i THz, which are left out of any sum that meets them. At q = (0, 0, 1/2) in the conventional cell's reciprocal axes, interpolation gives 0.19i THz, and a supercell that holds that wave vector gives 0.33 THz. So that mode is an artefact of the interpolation. In S9 42% of the rms force at 600 K isn't harmonic, so its values at that temperature and above are rough. No separate long-range electric term is added to the phonons, so the splitting of longitudinal from transverse optical modes is missing at Γ and rough near it. Values above room temperature assume that the phase survives.

The route over volume fits a parabola to the phonons' free energy and entropy. On the same volumes, other polynomials give:

| T (K) | Fit | Volume expansion (10⁻⁶/K) | Bulk modulus (GPa) |
| --- | --- | --- | --- |
| 300 | Parabola, as above | 83.1 | 13.1 |
| 300 | Cubic | 78.9 | 13.8 |
| 300 | Quartic | 79.5 | 13.9 |

So these quasi-harmonic values hang on the fit's order, which no bar covers. The higher orders also follow the noise more, so they don't replace the parabola's.

## Thermal conductivity of the lattice of polymorph S9

The phonons here are calculated in the learned interatomic potential that was used for the structure search.

Phonons carry heat in two ways. Each mode travels as a particle until it is scattered, which gives κ = Σ c·v·v·τ/V from its heat capacity c, group velocity v and lifetime τ. Where branches lie closer together than their widths, heat also passes between them like a wave. That second part, the coherence, comes from the terms of the Green–Kubo formula that join two different branches at one wave vector, each weighted by a Lorentzian of their difference in frequency with the sum of their widths. It is negligible in simple crystals, but its share grows with temperature, and it can dominate in large or soft cells. Both need the modes' widths, and so the cubic part of the energy.

### Polymorph S9

The structure (28 atoms in the primitive cell) is at rest in the potential, and its harmonic constants come from a supercell of 168 atoms.

#### How anharmonic it is

Six supercells were drawn at each temperature from the harmonic phonons' own distribution of displacements, with zero-point motion and without modes under 0.3 THz. The measure is the rms of the force that the harmonic constants miss, over the rms of the whole force. Perturbation theory is taken here to be rough where that passes 0.4.

| T (K) | All atoms | Mg | Te | I |
| --- | --- | --- | --- | --- |
| 100 | 0.188 | 0.208 | 0.129 | 0.192 |
| 300 | 0.303 | 0.367 | 0.208 | 0.294 |
| 600 | 0.419 | 0.488 | 0.312 | 0.410 |

#### Third-order force constants

Each atom of the primitive cell was moved by ±0.03 Å along each axis, together with each atom within 6.77 Å of it, in a supercell of 84 atoms. That took 35,424 supercells. From the force F on a third atom, Φ = −[F(+,+) − F(+,−) − F(−,+) + F(−,−)]/(4h²), where h is the step. The constants were kept for the 18,604 ordered sets of three atoms, the first in the primitive cell, that all lie within that range of one another. They should not depend on the order of the three, and averaging over the orders changed them by 0.97%. They should also sum to zero over any one atom, since moving the whole crystal costs nothing. The cut-off breaks that rule slightly, and restoring it changed them by 1.81%.

#### Widths

A mode decays into two others, or merges with one, at a rate given by the golden rule, and its width is that rate over 2π. The sum runs over a mesh of 192 wave vectors, of which 100 are distinct, with tetrahedra for the conservation of energy. Natural isotopes add a width that doesn't depend on temperature. Widths here are full widths in THz, and a lifetime is τ = 1/(2π × width). These are the optical modes at Γ. The rule fails for a mode that is wider than its frequency, and overstates the isotopes' width in a flat branch. No separate long-range electric term is added to the phonons, so the splitting of longitudinal from transverse optical modes is missing at Γ and rough near it.

| Mode | THz | Width at 100 K | 300 K | 600 K | From isotopes | Lifetime at 300 K (ps) |
| --- | --- | --- | --- | --- | --- | --- |
| 4 | 0.49 | 0.0059 | 0.0182 | 0.0365 | 0.0000 | 8.75 |
| 5 | 0.51 | 0.0058 | 0.0180 | 0.0361 | 0.0000 | 8.85 |
| 6 | 0.99 | 0.0084 | 0.0265 | 0.0532 | 0.0000 | 6.00 |
| 7 | 1.08 | 0.0090 | 0.0279 | 0.0560 | 0.0000 | 5.70 |
| 8 | 1.11 | 0.0047 | 0.0148 | 0.0298 | 0.0000 | 10.7 |
| 9 | 1.12 | 0.0057 | 0.0178 | 0.0358 | 0.0000 | 8.93 |
| 10 | 1.24 | 0.0068 | 0.0229 | 0.0465 | 0.0000 | 6.94 |
| 11 | 1.31 | 0.0068 | 0.0230 | 0.0467 | 0.0000 | 6.91 |
| 12 | 1.35 | 0.0087 | 0.0284 | 0.0573 | 0.0000 | 5.60 |
| 13 | 1.36 | 0.0061 | 0.0199 | 0.0402 | 0.0000 | 7.98 |
| 14 | 1.44 | 0.0067 | 0.0227 | 0.0459 | 0.0000 | 7.02 |
| 15 | 1.45 | 0.0066 | 0.0220 | 0.0446 | 0.0000 | 7.22 |
| 16 | 1.55 | 0.0091 | 0.0317 | 0.0644 | 0.0000 | 5.02 |
| 17 | 1.57 | 0.0109 | 0.0341 | 0.0684 | 0.0001 | 4.67 |
| 18 | 1.59 | 0.0078 | 0.0252 | 0.0507 | 0.0001 | 6.31 |
| 19 | 1.69 | 0.0092 | 0.0284 | 0.0569 | 0.0000 | 5.61 |
| 20 | 1.86 | 0.0088 | 0.0289 | 0.0585 | 0.0000 | 5.50 |
| 21 | 1.88 | 0.0052 | 0.0202 | 0.0417 | 0.0001 | 7.84 |
| 22 | 1.88 | 0.0046 | 0.0160 | 0.0325 | 0.0001 | 9.90 |
| 23 | 1.90 | 0.0100 | 0.0421 | 0.0875 | 0.0000 | 3.78 |
| 24 | 1.91 | 0.0059 | 0.0225 | 0.0463 | 0.0000 | 7.06 |
| 25 | 1.92 | 0.0083 | 0.0261 | 0.0525 | 0.0000 | 6.10 |
| 26 | 1.94 | 0.0278 | 0.1372 | 0.2892 | 0.0000 | 1.16 |
| 27 | 1.95 | 0.0303 | 0.1497 | 0.3157 | 0.0000 | 1.06 |
| 28 | 2.01 | 0.0118 | 0.0416 | 0.0849 | 0.0001 | 3.81 |
| 29 | 2.04 | 0.0078 | 0.0250 | 0.0502 | 0.0001 | 6.36 |
| 30 | 2.05 | 0.0148 | 0.0467 | 0.0939 | 0.0000 | 3.41 |
| 31 | 2.07 | 0.0245 | 0.0889 | 0.1817 | 0.0000 | 1.79 |
| 32 | 2.18 | 0.0260 | 0.0950 | 0.1943 | 0.0000 | 1.67 |
| 33 | 2.22 | 0.0137 | 0.0601 | 0.1257 | 0.0001 | 2.64 |
| 34 | 2.24 | 0.0168 | 0.0762 | 0.1597 | 0.0000 | 2.09 |
| 35 | 2.25 | 0.0196 | 0.0922 | 0.1936 | 0.0000 | 1.73 |
| 36 | 2.29 | 0.0161 | 0.0744 | 0.1561 | 0.0000 | 2.14 |
| 37 | 2.30 | 0.0281 | 0.1241 | 0.2589 | 0.0000 | 1.28 |
| 38 | 2.34 | 0.0096 | 0.0367 | 0.0755 | 0.0000 | 4.34 |
| 39 | 2.34 | 0.0109 | 0.0404 | 0.0831 | 0.0001 | 3.93 |
| 40 | 2.36 | 0.0116 | 0.0386 | 0.0782 | 0.0001 | 4.11 |
| 41 | 2.40 | 0.0067 | 0.0231 | 0.0470 | 0.0000 | 6.87 |
| 42 | 2.41 | 0.0101 | 0.0412 | 0.0855 | 0.0000 | 3.86 |
| 43 | 2.42 | 0.0100 | 0.0402 | 0.0831 | 0.0000 | 3.96 |
| 44 | 2.43 | 0.0080 | 0.0319 | 0.0660 | 0.0000 | 4.98 |
| 45 | 2.44 | 0.0154 | 0.0539 | 0.1099 | 0.0001 | 2.95 |
| 46 | 2.67 | 0.0175 | 0.0543 | 0.1091 | 0.0005 | 2.91 |
| 47 | 2.69 | 0.0070 | 0.0228 | 0.0460 | 0.0000 | 6.97 |
| 48 | 2.69 | 0.0062 | 0.0202 | 0.0408 | 0.0000 | 7.87 |
| 49 | 2.80 | 0.0096 | 0.0323 | 0.0653 | 0.0001 | 4.92 |
| 50 | 2.81 | 0.0091 | 0.0308 | 0.0624 | 0.0001 | 5.16 |
| 51 | 2.90 | 0.0191 | 0.0607 | 0.1223 | 0.0002 | 2.61 |
| 52 | 2.93 | 0.0202 | 0.0611 | 0.1224 | 0.0001 | 2.60 |
| 53 | 2.98 | 0.0239 | 0.0718 | 0.1438 | 0.0000 | 2.22 |
| 54 | 3.14 | 0.0234 | 0.0739 | 0.1487 | 0.0000 | 2.15 |
| 55 | 3.15 | 0.0249 | 0.0778 | 0.1563 | 0.0000 | 2.05 |
| 56 | 3.16 | 0.0243 | 0.0760 | 0.1528 | 0.0000 | 2.09 |
| 57 | 3.16 | 0.0235 | 0.0743 | 0.1496 | 0.0000 | 2.14 |
| 58 | 3.30 | 0.0142 | 0.0438 | 0.0879 | 0.0000 | 3.63 |
| 59 | 3.39 | 0.0242 | 0.0709 | 0.1414 | 0.0000 | 2.25 |
| 60 | 3.48 | 0.0195 | 0.0579 | 0.1158 | 0.0000 | 2.75 |
| 61 | 3.54 | 0.0733 | 0.2453 | 0.4965 | 0.0000 | 0.649 |
| 62 | 4.27 | 0.0258 | 0.0757 | 0.1512 | 0.0016 | 2.06 |
| 63 | 4.88 | 0.0069 | 0.0203 | 0.0405 | 0.0000 | 7.86 |
| 64 | 5.02 | 0.0156 | 0.0440 | 0.0876 | 0.0074 | 3.10 |
| 65 | 5.15 | 0.2391 | 0.8719 | 1.7808 | 0.0224 | 0.178 |
| 66 | 5.17 | 0.2348 | 0.8560 | 1.7484 | 0.0216 | 0.181 |
| 67 | 5.28 | 0.1838 | 0.6613 | 1.3488 | 0.0730 | 0.217 |
| 68 | 5.29 | 0.2095 | 0.7613 | 1.5545 | 0.1134 | 0.182 |
| 69 | 5.30 | 0.1822 | 0.6616 | 1.3508 | 0.0702 | 0.217 |
| 70 | 5.31 | 0.2260 | 0.8182 | 1.6701 | 0.0729 | 0.179 |
| 71 | 5.34 | 0.0410 | 0.1263 | 0.2536 | 0.0280 | 1.03 |
| 72 | 5.49 | 0.0229 | 0.0652 | 0.1299 | 0.0063 | 2.22 |
| 73 | 5.86 | 0.3559 | 0.9930 | 1.9726 | 0.0055 | 0.159 |
| 74 | 5.90 | 0.4525 | 1.2448 | 2.4686 | 0.0218 | 0.126 |
| 75 | 5.91 | 0.1239 | 0.3973 | 0.8013 | 0.0095 | 0.391 |
| 76 | 6.12 | 0.1078 | 0.3201 | 0.6400 | 0.0101 | 0.482 |
| 77 | 6.19 | 0.1258 | 0.3660 | 0.7302 | 0.0193 | 0.413 |
| 78 | 6.19 | 0.1364 | 0.3746 | 0.7425 | 0.0328 | 0.391 |
| 79 | 7.01 | 0.0720 | 0.1921 | 0.3794 | 0.0592 | 0.633 |
| 80 | 7.12 | 0.5233 | 1.3673 | 2.6939 | 0.0167 | 0.115 |
| 81 | 7.13 | 0.4369 | 1.1414 | 2.2488 | 0.0271 | 0.136 |
| 82 | 7.17 | 0.3967 | 1.0342 | 2.0370 | 0.0150 | 0.152 |
| 83 | 7.21 | 0.6722 | 1.7440 | 3.4331 | 0.0167 | 0.0904 |
| 84 | 8.36 | 0.7639 | 1.8818 | 3.6800 | 0.0000 | 0.0846 |

Over the whole mesh at 300 K, with the branches numbered by frequency and the means weighted by heat capacity:

| Branch | Mean THz | Heat capacity (kJ/(m³ K)) | Mean speed (km/s) | Mean width (THz) | Particle conductivity (mW/(m K)) |
| --- | --- | --- | --- | --- | --- |
| 1 | 0.58 | 13.4 | 1.067 | 0.0166 | 83.3 |
| 2 | 0.67 | 13.4 | 0.966 | 0.0168 | 72.2 |
| 3 | 0.78 | 13.6 | 0.960 | 0.0179 | 73.2 |
| 4 | 0.84 | 13.7 | 0.811 | 0.0188 | 43.1 |
| 5 | 0.92 | 13.7 | 0.802 | 0.0194 | 48.1 |
| 6 | 1.01 | 13.6 | 0.538 | 0.0221 | 14.4 |
| 7 | 1.08 | 13.6 | 0.450 | 0.0224 | 12.5 |
| 8 | 1.13 | 13.6 | 0.454 | 0.0213 | 9.3 |
| 9 | 1.18 | 13.6 | 0.519 | 0.0208 | 19.2 |
| 10 | 1.23 | 13.6 | 0.509 | 0.0208 | 15.0 |
| 11 | 1.29 | 13.6 | 0.422 | 0.0218 | 10.2 |
| 12 | 1.33 | 13.6 | 0.457 | 0.0237 | 10.3 |
| 13 | 1.38 | 13.6 | 0.420 | 0.0245 | 7.8 |
| 14 | 1.43 | 13.6 | 0.416 | 0.0254 | 7.4 |
| 15 | 1.47 | 13.6 | 0.469 | 0.0260 | 14.8 |
| 16 | 1.50 | 13.6 | 0.249 | 0.0264 | 2.5 |
| 17 | 1.54 | 13.6 | 0.328 | 0.0245 | 5.1 |
| 18 | 1.58 | 13.6 | 0.516 | 0.0248 | 13.9 |
| 19 | 1.61 | 13.6 | 0.464 | 0.0256 | 11.0 |
| 20 | 1.67 | 13.6 | 0.685 | 0.0250 | 22.7 |
| 21 | 1.75 | 13.6 | 0.950 | 0.0210 | 38.1 |
| 22 | 1.80 | 13.6 | 0.554 | 0.0215 | 14.4 |
| 23 | 1.84 | 13.6 | 0.468 | 0.0261 | 8.9 |
| 24 | 1.87 | 13.6 | 0.387 | 0.0296 | 5.9 |
| 25 | 1.91 | 13.6 | 0.486 | 0.0425 | 8.4 |
| 26 | 1.96 | 13.6 | 0.541 | 0.0534 | 8.6 |
| 27 | 1.99 | 13.6 | 0.371 | 0.0584 | 6.1 |
| 28 | 2.02 | 13.6 | 0.328 | 0.0693 | 3.2 |
| 29 | 2.04 | 13.6 | 0.372 | 0.0697 | 3.0 |
| 30 | 2.06 | 13.6 | 0.351 | 0.0820 | 2.0 |
| 31 | 2.09 | 13.6 | 0.310 | 0.0827 | 1.6 |
| 32 | 2.11 | 13.5 | 0.253 | 0.0797 | 0.9 |
| 33 | 2.13 | 13.5 | 0.298 | 0.0755 | 1.3 |
| 34 | 2.15 | 13.5 | 0.308 | 0.0806 | 1.6 |
| 35 | 2.18 | 13.5 | 0.264 | 0.0834 | 1.1 |
| 36 | 2.21 | 13.5 | 0.366 | 0.0880 | 1.8 |
| 37 | 2.24 | 13.5 | 0.375 | 0.0758 | 2.4 |
| 38 | 2.27 | 13.5 | 0.471 | 0.0647 | 6.3 |
| 39 | 2.30 | 13.5 | 0.366 | 0.0607 | 2.5 |
| 40 | 2.33 | 13.5 | 0.404 | 0.0557 | 3.5 |
| 41 | 2.37 | 13.5 | 0.390 | 0.0492 | 3.6 |
| 42 | 2.41 | 13.5 | 0.373 | 0.0417 | 4.5 |
| 43 | 2.44 | 13.5 | 0.280 | 0.0423 | 2.0 |
| 44 | 2.48 | 13.5 | 0.306 | 0.0429 | 4.0 |
| 45 | 2.59 | 13.5 | 0.816 | 0.0313 | 22.2 |
| 46 | 2.69 | 13.5 | 0.524 | 0.0335 | 12.2 |
| 47 | 2.74 | 13.5 | 0.351 | 0.0309 | 4.3 |
| 48 | 2.77 | 13.5 | 0.359 | 0.0298 | 4.6 |
| 49 | 2.82 | 13.4 | 0.305 | 0.0327 | 2.6 |
| 50 | 2.85 | 13.4 | 0.252 | 0.0355 | 1.7 |
| 51 | 2.91 | 13.4 | 0.139 | 0.0432 | 0.4 |
| 52 | 2.97 | 13.4 | 0.079 | 0.0745 | 0.1 |
| 53 | 3.01 | 13.4 | 0.090 | 0.0620 | 0.1 |
| 54 | 3.13 | 13.4 | 0.160 | 0.0774 | 0.4 |
| 55 | 3.15 | 13.4 | 0.119 | 0.0786 | 0.2 |
| 56 | 3.18 | 13.4 | 0.125 | 0.0752 | 0.2 |
| 57 | 3.21 | 13.4 | 0.208 | 0.0736 | 0.5 |
| 58 | 3.25 | 13.4 | 0.181 | 0.0691 | 0.4 |
| 59 | 3.42 | 13.3 | 0.140 | 0.0674 | 0.2 |
| 60 | 3.46 | 13.3 | 0.141 | 0.0648 | 0.3 |
| 61 | 3.75 | 13.3 | 1.211 | 0.4538 | 2.8 |
| 62 | 4.39 | 13.1 | 1.394 | 0.2467 | 6.0 |
| 63 | 5.01 | 13.0 | 0.398 | 0.1782 | 1.7 |
| 64 | 5.07 | 12.9 | 0.285 | 0.1336 | 0.7 |
| 65 | 5.18 | 12.9 | 0.297 | 0.5577 | 0.3 |
| 66 | 5.22 | 12.9 | 0.231 | 0.7219 | 0.2 |
| 67 | 5.26 | 12.9 | 0.191 | 0.7768 | 0.1 |
| 68 | 5.28 | 12.9 | 0.155 | 0.7361 | 0.0 |
| 69 | 5.31 | 12.9 | 0.147 | 0.7129 | 0.0 |
| 70 | 5.34 | 12.9 | 0.184 | 0.6500 | 0.1 |
| 71 | 5.45 | 12.8 | 0.446 | 0.4304 | 0.4 |
| 72 | 5.55 | 12.8 | 0.923 | 0.4177 | 1.9 |
| 73 | 5.75 | 12.8 | 1.147 | 0.5002 | 2.3 |
| 74 | 5.92 | 12.7 | 0.933 | 0.6953 | 1.8 |
| 75 | 6.03 | 12.7 | 0.833 | 0.6071 | 1.8 |
| 76 | 6.13 | 12.6 | 1.065 | 0.4548 | 3.1 |
| 77 | 6.30 | 12.6 | 1.428 | 0.4383 | 4.4 |
| 78 | 6.58 | 12.5 | 1.953 | 0.4463 | 7.9 |
| 79 | 6.99 | 12.3 | 0.998 | 0.4985 | 1.9 |
| 80 | 7.13 | 12.3 | 0.838 | 1.0927 | 0.7 |
| 81 | 7.27 | 12.2 | 1.230 | 2.2485 | 0.6 |
| 82 | 7.45 | 12.2 | 1.162 | 2.5202 | 0.4 |
| 83 | 7.61 | 12.1 | 1.234 | 1.9710 | 0.6 |
| 84 | 7.84 | 12.0 | 1.088 | 1.1745 | 1.1 |

The heat capacity comes to 1.12 MJ/(m³ K), and the last column to 0.723 W/(m K). The mean mode moves at 0.53 km/s and has a width of 0.24 THz, against a mean spacing between branches of 8.34/84 = 0.099 THz. Weighted by the particle conductivity, the median speed is 1.31 km/s, the median lifetime 8.1 ps and the median mean free path 10.0 nm.

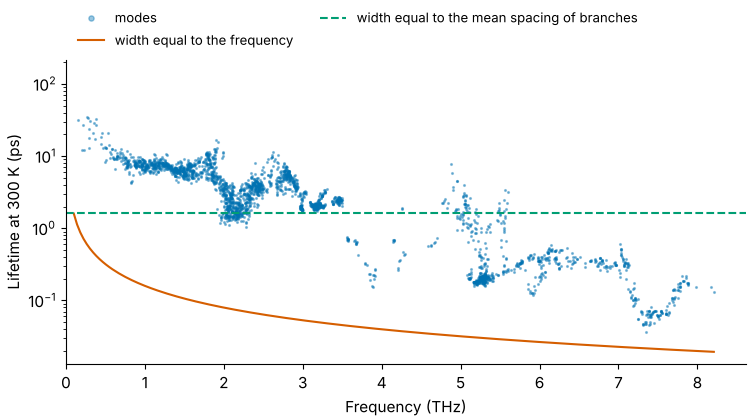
The lifetimes at 300 K of 2,500 modes of S9, picked at random from the mesh's distinct wave vectors. Modes below the dashed line overlap their neighbours, as do some above it where branches crowd. Below the solid line a mode would hardly oscillate, and none of those drawn lies there.

#### The conductivity

Conductivities are in W/(m K). x, y and z are the Cartesian axes in which the conventional cell's unit vectors are a = (−1.000, 0.000, 0.000), b = (0.327, −0.945, 0.000), c = (0.162, 0.287, 0.944).

| T (K) | xx | yy | zz | yz | xz | xy | Mean as particles | Mean between branches | Mean in total | Width ÷ frequency, capped at 100%, mean by heat capacity |
| --- | --- | --- | --- | --- | --- | --- | --- | --- | --- | --- |
| 50 | 7.978 | 6.536 | 1.223 | −0.001 | 0.024 | −0.254 | 5.161 | 0.085 | 5.246 | 0.3% |
| 100 | 3.759 | 3.111 | 0.570 | −0.004 | 0.011 | −0.089 | 2.320 | 0.160 | 2.480 | 1.2% |
| 150 | 2.523 | 2.108 | 0.385 | −0.004 | 0.007 | −0.051 | 1.485 | 0.186 | 1.672 | 2.1% |
| 200 | 1.942 | 1.635 | 0.298 | −0.003 | 0.006 | −0.035 | 1.097 | 0.195 | 1.292 | 3.0% |
| 300 | 1.374 | 1.172 | 0.217 | −0.003 | 0.005 | −0.022 | 0.723 | 0.198 | 0.921 | 4.8% |
| 400 | 1.090 | 0.938 | 0.180 | −0.002 | 0.005 | −0.016 | 0.540 | 0.196 | 0.736 | 6.5% |
| 500 | 0.918 | 0.796 | 0.159 | −0.002 | 0.004 | −0.012 | 0.431 | 0.193 | 0.625 | 8.2% |
| 600 | 0.802 | 0.699 | 0.147 | −0.002 | 0.004 | −0.010 | 0.359 | 0.190 | 0.549 | 9.9% |
| 750 | 0.685 | 0.601 | 0.135 | −0.001 | 0.004 | −0.007 | 0.287 | 0.187 | 0.474 | 12.4% |
| 900 | 0.605 | 0.534 | 0.129 | −0.001 | 0.004 | −0.006 | 0.239 | 0.184 | 0.423 | 14.7% |

At 300 K the principal values are 0.217, 1.17 and 1.38, and the terms between branches give 22% of the mean. From 300 to 600 K the mean goes as T to the power −0.75, where particles with a classical heat capacity would give −1. The value at 50 K hangs on few modes, and is the least sure.

With the heat capacity C, the mean conductivity gives the diffusivity κ/C, which sets how fast a change of temperature spreads, and the effusivity √(κC), which sets how much heat a surface takes up.

| T (K) | κ (W/(m K)) | C (MJ/(m³ K)) | Diffusivity (mm²/s) | Effusivity (W √s/(m² K)) |
| --- | --- | --- | --- | --- |
| 100 | 2.48 | 0.926 | 2.68 | 1520 |
| 300 | 0.921 | 1.12 | 0.825 | 1010 |
| 600 | 0.549 | 1.14 | 0.482 | 790 |

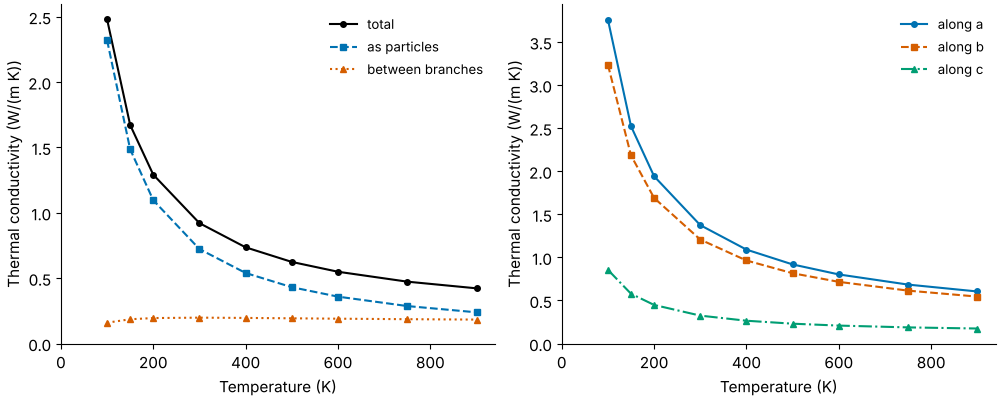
The lattice's thermal conductivity of S9, from the first run (on a mesh, with Lorentzian lines), as the mean over directions with its two parts (left), and in total along the conventional cell's axes (right).

#### Which phonons carry it

| Frequency (THz) | Particle conductivity at 300 K (mW/(m K)) |
| --- | --- |
| 0.00 to 0.42 | 77.7 |
| 0.42 to 0.84 | 209.2 |
| 0.84 to 1.25 | 100.6 |
| 1.25 to 1.67 | 100.1 |
| 1.67 to 2.09 | 107.4 |
| 2.09 to 2.51 | 38.6 |
| 2.51 to 2.93 | 46.0 |
| 2.93 to 3.35 | 1.9 |
| 3.35 to 3.76 | 1.4 |
| 3.76 to 4.18 | 2.7 |
| 4.18 to 4.60 | 3.2 |
| 4.60 to 5.02 | 3.1 |
| 5.02 to 5.44 | 2.0 |
| 5.44 to 5.85 | 4.1 |
| 5.85 to 6.27 | 8.2 |
| 6.27 to 6.69 | 9.1 |
| 6.69 to 7.11 | 4.3 |
| 7.11 to 7.53 | 1.4 |
| 7.53 to 7.94 | 1.3 |
| 7.94 to 8.36 | 0.4 |

| Mean free path up to (nm) | Share of the particle conductivity |
| --- | --- |
| 0.24 | 0.5% |
| 0.48 | 1.7% |
| 0.96 | 5.3% |
| 1.9 | 10.1% |
| 3.9 | 19.0% |
| 7.7 | 38.8% |
| 15 | 68.2% |
| 31 | 88.4% |

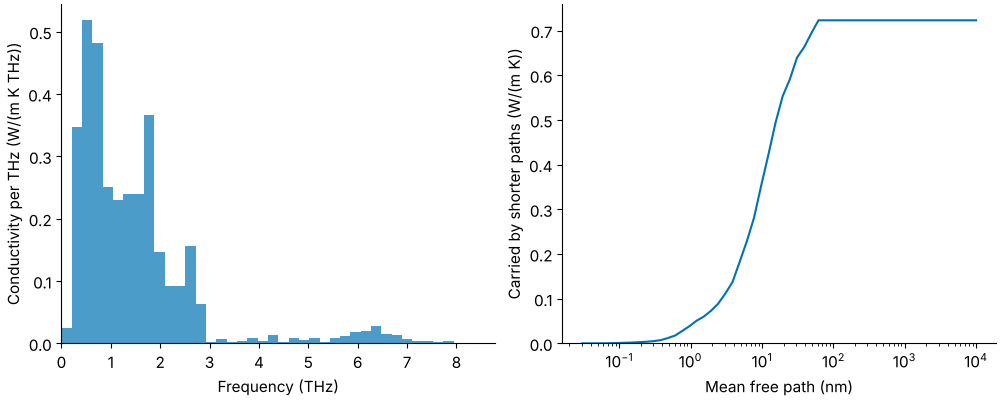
Which phonons of S9 carry the particle part of the conductivity at 300 K, by frequency (left) and accumulated over mean free path (right). Half of it comes from under 1.2 THz, and half from paths shorter than 10.0 nm.

Walls a distance L apart add a rate of about v/L to each mode. This is the mean conductivity with them, taking the terms between branches as unchanged, beside that of an isotopically pure crystal.

| T (K) | Large crystal | L = 10 nm | L = 30 nm | L = 100 nm | L = 1,000 nm | No isotopes |
| --- | --- | --- | --- | --- | --- | --- |
| 100 | 2.48 | 0.792 | 1.28 | 1.83 | 2.38 | 2.49 |
| 300 | 0.921 | 0.571 | 0.723 | 0.838 | 0.911 | 0.923 |
| 600 | 0.549 | 0.426 | 0.489 | 0.527 | 0.547 | 0.550 |

#### Convergence

At 300 K, as means over directions in W/(m K):

| Run | Wave vectors | Range of the constants (Å) | As particles | Between branches | Total |
| --- | --- | --- | --- | --- | --- |
| Main | 192 | 6.77 | 0.723 | 0.198 | 0.921 |
| Coarser mesh | 72 | 6.77 | 0.636 | 0.217 | 0.853 |
| Coarser mesh and shorter range | 72 | 5.45 | 0.659 | 0.217 | 0.876 |

The runs' differences give an error bar on the mean at 300 K. Where the finer mesh gives more, what a mesh misses is taken to go as its spacing.

| Source | Arithmetic | Change (W/(m K)) |
| --- | --- | --- |
| Mesh, carried on to an endless one | (0.921 − 0.853)/(∛(192/72) − 1) | 0.176 |
| Range of the constants | 0.876 − 0.853 | 0.023 |

The root of the sum of their squares is 0.177 W/(m K).

A finite mesh misses the longest sound waves, and relaxation times treat collisions that keep the crystal momentum as if they resisted the flow. Both tend to make the value too low, and leaving out four-phonon scattering and defects makes it too high.

### The polymorph's values

At 300 K the mean is 0.92 ± 0.18 W/(m K). That bar is the mean's alone, and covers the mesh and the range of the third-order constants, but those constants weren't tested against DFT for S9. It doesn't cover the harmonic supercell's size, four-phonon scattering, the shift of frequencies with temperature or defects, which may matter more.

At 300 K S9 conducts 1.37, 1.21 and 0.325 W/(m K) along its conventional axes a, b and c. Half of its particle part comes from mean free paths under 10.0 nm, and grains of 30 nm would bring the mean down to 0.723 W/(m K).

With the force constants interpolated between the supercell's own wave vectors, S9 has imaginary modes down to 0.19i THz, which are left out of any sum that meets them. At q = (0, 0, 1/2) in the conventional cell's reciprocal axes, interpolation gives 0.19i THz, and a supercell that holds that wave vector gives 0.33 THz. So that mode is an artefact of the interpolation. In S9 42% of the rms force at 600 K isn't harmonic, so its values at that temperature and above are rough. No separate long-range electric term is added to the phonons, so the splitting of longitudinal from transverse optical modes is missing at Γ and rough near it. The values are for a perfect crystal, and assume that the phase survives at each temperature.

The mesh misses the longest sound waves, which its part of the bar doesn't cover. In other structures that left the conductivity too low as a rule, most of all when cold.

By direction the mesh's error is larger. At 300 K, the run with sampled wave vectors gives 1.50 ± 0.07, 1.34 ± 0.07 and 0.43 ± 0.05 W/(m K) along a, b and c of S9, against 1.37, 1.21 and 0.325.

## Powder patterns and thermal motion of polymorph S9

DFT here is VASP in r²SCAN+rVV10.

The phonons here are calculated in the learned interatomic potential that was used for the structure search.

A powder pattern is how a laboratory would recognise the phase. The lines' places follow from the cell by Bragg's law, λ = 2d sin θ, and their strengths from the structure factor F = Σ f·exp(−2π² g·U·g)·exp(2πi g·r), summed over the atoms. Here g is the reciprocal vector of length 1/d, r an atom's place, U its tensor of mean square displacements, and f its scattering strength. For X-rays f starts at the atomic number and falls with sin θ/λ, and for neutrons it's a fixed length, which doesn't grow with the atomic number. Both come from standard tables for neutral, natural atoms. The wavelength is set to λ = 1.5406 Å (copper Kα₁) throughout.

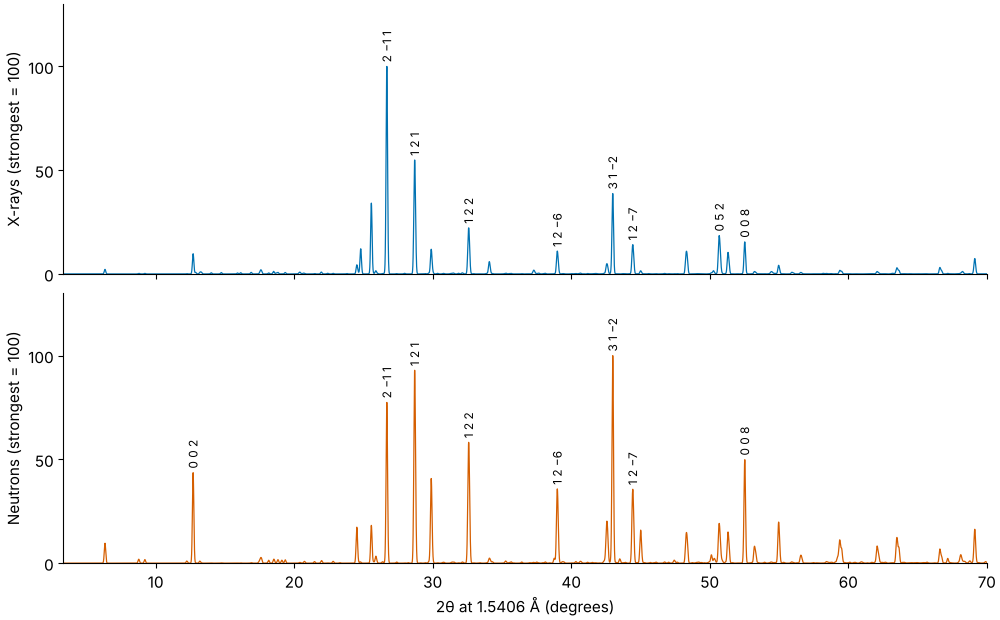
The calculated powder pattern of S9, for X-rays (top) and neutrons (bottom). Lines are given a full width of 0.12°, and some strong peaks are labelled, in the conventional cell of S9, by the reflection that adds the most at their top.

### Polymorph S9

DFT's static cell, in P-1, has a = 7.224, b = 11.042 and c = 14.594 Å, with α = 102.6°, β = 99.4° and γ = 109.1°. The thermal strain comes from the learned potential's phonons in twelve strained cells. To first order it is the elastic compliance times Σ E·γ/V, where E is a mode's energy with its zero-point part, γ its Grüneisen tensor and V the volume. At 300 K that gives 0.74%, 0.76% and 1.04% along a, b and c. The cell then has a = 7.277, b = 11.126 and c = 14.747 Å, with α = 102.6°, β = 99.4° and γ = 109.1°, which is 2.6% larger in volume. The fractional coordinates are left as DFT's.

#### Thermal motion

An atom of mass m has U = Σ E·e·e*/(m·ω²), averaged over the mesh's wave vectors and summed over the branches, where E is a mode's energy with its zero-point part and e the atom's part of its eigenvector. These come from the learned potential's harmonic phonons, on a mesh of 12×8×6. A finite mesh misses a little of the longest waves' motion. At 300 K the distinct sites have the following, in Å², with B = 8π²U for the mean.

| Element and Wyckoff letter | x | y | z | Least U | Middle | Greatest | Mean U | B |
| --- | --- | --- | --- | --- | --- | --- | --- | --- |
| Mg i | 0.1008 | 0.2002 | 0.5005 | 0.0177 | 0.0182 | 0.0287 | 0.0216 | 1.70 |
| Mg i | 0.7000 | 0.3990 | 0.5003 | 0.0178 | 0.0182 | 0.0289 | 0.0216 | 1.71 |
| Mg f | 0.5001 | 0.9996 | 0.5000 | 0.0178 | 0.0180 | 0.0292 | 0.0217 | 1.71 |
| Mg d | 0.5000 | 0.0000 | 0.0000 | 0.0208 | 0.0265 | 0.0299 | 0.0257 | 2.03 |
| Te i | 0.1138 | 0.2280 | 0.9999 | 0.0180 | 0.0188 | 0.0225 | 0.0197 | 1.56 |
| I i | 0.9687 | 0.3512 | 0.3798 | 0.0170 | 0.0177 | 0.0202 | 0.0183 | 1.45 |
| I i | 0.4297 | 0.4483 | 0.6210 | 0.0172 | 0.0177 | 0.0211 | 0.0187 | 1.48 |
| I i | 0.2943 | 0.3531 | 0.8745 | 0.0201 | 0.0341 | 0.0357 | 0.0300 | 2.37 |
| I i | 0.8910 | 0.5461 | 0.8747 | 0.0196 | 0.0340 | 0.0355 | 0.0297 | 2.34 |
| I i | 0.4997 | 0.7510 | 0.8769 | 0.0204 | 0.0223 | 0.0329 | 0.0252 | 1.99 |
| I i | 0.1150 | 0.9487 | 0.8726 | 0.0204 | 0.0214 | 0.0228 | 0.0215 | 1.70 |
| I i | 0.3014 | 0.8500 | 0.1232 | 0.0203 | 0.0224 | 0.0327 | 0.0251 | 1.98 |
| I i | 0.6313 | 0.8478 | 0.6199 | 0.0171 | 0.0176 | 0.0202 | 0.0183 | 1.45 |
| I i | 0.1696 | 0.7501 | 0.3785 | 0.0173 | 0.0176 | 0.0209 | 0.0186 | 1.47 |
| I i | 0.2310 | 0.0471 | 0.6202 | 0.0169 | 0.0178 | 0.0208 | 0.0185 | 1.46 |

| T (K) | Mean U of Mg | Mean U of Te | Mean U of I |
| --- | --- | --- | --- |
| 0 | 0.0044 | 0.0018 | 0.0022 |
| 100 | 0.0087 | 0.0068 | 0.0077 |
| 200 | 0.0153 | 0.0132 | 0.0150 |
| 300 | 0.0223 | 0.0197 | 0.0224 |
| 400 | 0.0294 | 0.0263 | 0.0298 |
| 600 | 0.0438 | 0.0393 | 0.0446 |
| 900 | 0.0654 | 0.0590 | 0.0669 |

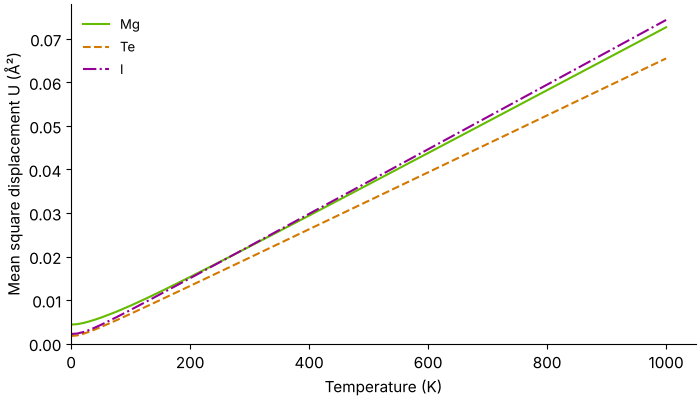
The harmonic mean square displacement along one direction in S9, averaged over directions and over each element's atoms. What remains at 0 K is zero-point motion.

#### The strongest X-ray line, worked through

For 2 −1 1, d = 3.3387 Å, so 2θ = 26.68° and sin θ/λ = 0.1498 per Å. Each element's sum is over its atoms in the calculated cell of 28, and holds their phases and thermal factors.

| Element | f (electrons) | Sum, real part | Imaginary part |
| --- | --- | --- | --- |
| Mg | 9.49 | −2.115 | −3.234 |
| Te | 44.86 | 1.067 | 1.611 |
| I | 45.72 | 8.905 | 13.532 |

Adding f times each sum gives |F| = 790.6 electrons. The line's strength is |F|² times the number of equivalent reflections, 2, times the Lorentz and polarisation factor (1 + cos²2θ)/(sin²θ·cos θ) = 34.7. Neutrons have the same form without the factor 1 + cos²2θ.

#### Lines

From 2θ = 3.1° to 70°, 170 distinct reflections reach 1% of the strongest for X-rays or for neutrons. These are the 150 strongest. Reflections that overlap are listed apart.

| h k l | d (Å) | 2θ (°) | Equivalents | X-ray F (electrons) | X-ray strength (strongest = 100) | Neutron F (fm) | Neutron strength (strongest = 100) |
| --- | --- | --- | --- | --- | --- | --- | --- |
| 0 0 1 | 13.9234 | 6.34 | 2 | 45.6 | 6.2 | 10.9 | 22.0 |
| 0 1 0 | 10.0620 | 8.78 | 2 | 23.0 | 0.8 | 6.7 | 4.3 |
| 0 1 −1 | 9.5828 | 9.22 | 2 | 23.2 | 0.8 | 6.7 | 3.9 |
| 0 1 1 | 7.2204 | 12.25 | 2 | 23.6 | 0.4 | 6.8 | 2.3 |
| 0 0 2 | 6.9617 | 12.71 | 2 | 193.3 | 27.6 | 46.3 | 100.0 |
| 1 −1 0 | 6.8628 | 12.89 | 2 | 53.2 | 2.0 | 2.3 | 0.2 |
| 0 1 −2 | 6.7087 | 13.19 | 2 | 23.3 | 0.4 | 6.8 | 2.0 |
| 1 0 −1 | 6.7000 | 13.20 | 2 | 51.8 | 1.8 | 2.2 | 0.2 |
| 1 0 0 | 6.6538 | 13.30 | 2 | 56.8 | 2.2 | 2.6 | 0.3 |
| −1 1 1 | 6.3159 | 14.01 | 2 | 51.7 | 1.6 | 2.2 | 0.2 |
| 1 −1 1 | 6.0069 | 14.74 | 2 | 58.7 | 1.9 | 2.9 | 0.3 |
| 1 0 −2 | 5.5656 | 15.91 | 2 | 52.6 | 1.3 | 2.3 | 0.2 |
| 1 0 1 | 5.4871 | 16.14 | 2 | 60.3 | 1.7 | 3.2 | 0.3 |
| 0 2 −1 | 5.2432 | 16.90 | 2 | 71.5 | 2.1 | 4.6 | 0.6 |
| 1 1 −1 | 5.0482 | 17.55 | 2 | 73.8 | 2.1 | 12.8 | 4.0 |
| 0 2 0 | 5.0310 | 17.61 | 2 | 75.3 | 2.2 | 5.2 | 0.7 |
| 1 −2 0 | 5.0231 | 17.64 | 2 | 75.1 | 2.1 | 12.9 | 4.1 |
| 1 −2 1 | 4.8814 | 18.16 | 2 | 64.1 | 1.5 | 11.8 | 3.2 |
| 0 2 −2 | 4.7914 | 18.50 | 2 | 79.3 | 2.2 | 5.7 | 0.7 |
| 1 1 0 | 4.7839 | 18.53 | 2 | 62.9 | 1.4 | 11.7 | 3.0 |
| 1 1 −2 | 4.7088 | 18.83 | 2 | 78.7 | 2.0 | 13.3 | 3.8 |
| 0 0 3 | 4.6411 | 19.11 | 2 | 26.3 | 0.2 | 12.5 | 3.3 |
| −1 2 1 | 4.5828 | 19.35 | 2 | 79.3 | 2.0 | 13.4 | 3.7 |
| 0 2 1 | 4.3454 | 20.42 | 2 | 84.9 | 2.0 | 6.2 | 0.7 |
| 1 −2 2 | 4.2788 | 20.74 | 2 | 51.8 | 0.7 | 10.5 | 1.9 |
| 1 1 1 | 4.1356 | 21.47 | 2 | 48.8 | 0.6 | 10.2 | 1.7 |
| 0 2 −3 | 4.0469 | 21.95 | 2 | 84.5 | 1.7 | 6.3 | 0.6 |
| 1 1 −3 | 4.0397 | 21.99 | 2 | 65.5 | 1.0 | 12.1 | 2.3 |
| −1 2 2 | 3.8951 | 22.81 | 2 | 60.7 | 0.8 | 11.6 | 2.0 |
| 1 2 −1 | 3.6284 | 24.51 | 2 | 154.1 | 4.5 | 33.1 | 14.1 |
| 1 −3 1 | 3.6279 | 24.52 | 2 | 148.3 | 4.2 | 32.4 | 13.5 |
| −2 1 1 | 3.6243 | 24.54 | 2 | 143.4 | 3.9 | 31.7 | 12.9 |
| 0 2 2 | 3.6102 | 24.64 | 2 | 84.6 | 1.4 | 6.8 | 0.6 |
| 1 2 −2 | 3.5881 | 24.79 | 2 | 253.0 | 12.0 | 2.8 | 0.1 |
| 2 −1 0 | 3.5861 | 24.81 | 2 | 240.0 | 10.7 | 1.2 | 0.0 |
| 1 −3 0 | 3.5855 | 24.81 | 2 | 251.0 | 11.7 | 2.6 | 0.1 |
| 0 0 4 | 3.4808 | 25.57 | 2 | 742.6 | 96.5 | 59.3 | 41.7 |
| 1 −3 2 | 3.4405 | 25.88 | 2 | 99.0 | 1.7 | 14.6 | 2.5 |
| 1 2 0 | 3.4389 | 25.89 | 2 | 95.7 | 1.6 | 14.9 | 2.6 |
| −2 1 2 | 3.4337 | 25.93 | 2 | 83.6 | 1.2 | 16.4 | 3.1 |
| 1 1 −4 | 3.3754 | 26.38 | 2 | 55.5 | 0.5 | 11.0 | 1.4 |
| 1 2 −3 | 3.3388 | 26.68 | 2 | 780.4 | 97.4 | 74.6 | 60.9 |
| 2 −1 1 | 3.3387 | 26.68 | 2 | 790.6 | 100.0 | 76.0 | 63.1 |
| −1 3 1 | 3.3349 | 26.71 | 2 | 782.0 | 97.6 | 74.8 | 61.1 |
| 1 −3 3 | 3.1113 | 28.67 | 2 | 670.8 | 61.8 | 94.2 | 84.6 |
| 1 2 1 | 3.1087 | 28.69 | 2 | 668.8 | 61.3 | 93.9 | 84.0 |
| −2 1 3 | 3.1036 | 28.74 | 2 | 661.1 | 59.7 | 92.9 | 82.0 |
| 2 −1 2 | 2.9884 | 29.88 | 2 | 312.0 | 12.2 | 62.7 | 34.7 |
| 1 2 −4 | 2.9874 | 29.89 | 2 | 305.5 | 11.7 | 61.8 | 33.6 |
| −1 3 2 | 2.9833 | 29.93 | 2 | 308.5 | 11.9 | 62.1 | 33.9 |
| 1 −3 4 | 2.7478 | 32.56 | 2 | 499.9 | 26.1 | 85.9 | 55.4 |
| 1 2 2 | 2.7450 | 32.59 | 2 | 501.6 | 26.2 | 86.1 | 55.6 |
| −2 1 4 | 2.7407 | 32.65 | 2 | 504.9 | 26.5 | 86.6 | 56.1 |
| 2 −1 3 | 2.6301 | 34.06 | 2 | 264.9 | 6.6 | 17.6 | 2.2 |
| 1 2 −5 | 2.6287 | 34.08 | 2 | 257.2 | 6.3 | 16.5 | 1.9 |
| −1 3 3 | 2.6251 | 34.13 | 2 | 252.0 | 6.0 | 15.9 | 1.7 |
| 0 4 −2 | 2.6216 | 34.17 | 2 | 84.8 | 0.7 | 15.4 | 1.6 |
| 0 4 −1 | 2.6117 | 34.31 | 2 | 81.2 | 0.6 | 15.0 | 1.5 |
| 0 4 −3 | 2.5424 | 35.27 | 2 | 81.8 | 0.6 | 15.1 | 1.5 |
| 0 4 0 | 2.5155 | 35.66 | 2 | 81.4 | 0.6 | 15.1 | 1.4 |
| 1 −3 5 | 2.4119 | 37.25 | 2 | 157.4 | 1.9 | 5.0 | 0.1 |
| 1 2 3 | 2.4094 | 37.29 | 2 | 162.5 | 2.1 | 5.7 | 0.2 |
| −2 1 5 | 2.4059 | 37.35 | 2 | 166.7 | 2.2 | 6.3 | 0.2 |
| 0 0 6 | 2.3206 | 38.77 | 2 | 55.7 | 0.2 | 31.4 | 5.4 |
| 2 −1 4 | 2.3097 | 38.96 | 2 | 426.4 | 12.8 | 79.1 | 33.8 |
| 1 2 −6 | 2.3082 | 38.99 | 2 | 422.0 | 12.5 | 78.4 | 33.2 |
| −1 3 4 | 2.3051 | 39.04 | 2 | 420.4 | 12.4 | 78.2 | 32.9 |
| 1 −3 6 | 2.1239 | 42.53 | 2 | 334.0 | 6.5 | 67.9 | 21.3 |
| 1 2 4 | 2.1218 | 42.58 | 2 | 331.3 | 6.4 | 67.6 | 21.1 |
| −2 1 6 | 2.1190 | 42.63 | 2 | 333.1 | 6.4 | 67.9 | 21.2 |
| 0 5 −2 | 2.1030 | 42.97 | 2 | 817.9 | 37.9 | 132.2 | 79.3 |
| 3 1 −2 | 2.1017 | 43.00 | 2 | 832.1 | 39.2 | 134.4 | 81.9 |
| 3 −4 0 | 2.1010 | 43.02 | 2 | 832.4 | 39.2 | 134.5 | 81.9 |
| 2 −1 5 | 2.0384 | 44.41 | 2 | 563.0 | 16.7 | 89.2 | 34.1 |
| 1 2 −7 | 2.0370 | 44.44 | 2 | 567.7 | 16.9 | 90.0 | 34.7 |
| −1 3 5 | 2.0345 | 44.50 | 2 | 568.5 | 16.9 | 90.1 | 34.7 |
| 0 5 −4 | 2.0140 | 44.97 | 2 | 115.2 | 0.7 | 39.5 | 6.5 |
| 3 −4 2 | 2.0129 | 45.00 | 2 | 133.7 | 0.9 | 42.3 | 7.5 |
| 3 1 0 | 2.0127 | 45.00 | 2 | 128.1 | 0.8 | 41.6 | 7.2 |
| 0 5 0 | 2.0124 | 45.01 | 2 | 104.0 | 0.6 | 38.0 | 6.0 |
| 3 1 −4 | 2.0114 | 45.04 | 2 | 129.9 | 0.9 | 41.8 | 7.3 |
| −3 4 2 | 2.0100 | 45.07 | 2 | 124.3 | 0.8 | 41.0 | 7.0 |
| 1 −3 7 | 1.8839 | 48.27 | 2 | 580.7 | 14.7 | 65.7 | 16.0 |
| 1 2 5 | 1.8821 | 48.32 | 2 | 579.4 | 14.6 | 65.6 | 16.0 |
| −2 1 7 | 1.8798 | 48.38 | 2 | 584.5 | 14.8 | 66.4 | 16.3 |
| 2 4 −3 | 1.8194 | 50.10 | 2 | 118.7 | 0.6 | 31.4 | 3.4 |
| 2 −6 1 | 1.8186 | 50.12 | 2 | 128.0 | 0.7 | 32.7 | 3.7 |
| −4 2 1 | 1.8178 | 50.14 | 2 | 91.5 | 0.3 | 27.1 | 2.6 |
| 2 4 −2 | 1.8142 | 50.25 | 2 | 206.2 | 1.7 | 5.0 | 0.1 |
| 2 −6 2 | 1.8140 | 50.26 | 2 | 209.0 | 1.7 | 5.4 | 0.1 |
| 2 −1 6 | 1.8131 | 50.28 | 2 | 3.8 | 0.0 | 23.6 | 1.9 |
| −4 2 2 | 1.8122 | 50.31 | 2 | 187.0 | 1.4 | 2.0 | 0.0 |
| 1 2 −8 | 1.8119 | 50.32 | 2 | 2.6 | 0.0 | 22.6 | 1.8 |
| −1 3 6 | 1.8098 | 50.38 | 2 | 4.5 | 0.0 | 22.3 | 1.7 |
| 0 5 −6 | 1.8011 | 50.64 | 2 | 575.4 | 12.9 | 57.1 | 11.2 |
| 3 −4 4 | 1.8008 | 50.65 | 2 | 554.9 | 12.0 | 53.8 | 9.9 |
| 3 1 2 | 1.8002 | 50.67 | 2 | 554.2 | 12.0 | 53.8 | 9.9 |
| 0 5 2 | 1.7989 | 50.71 | 2 | 574.7 | 12.9 | 57.0 | 11.1 |
| 3 1 −6 | 1.7982 | 50.73 | 2 | 551.0 | 11.8 | 53.4 | 9.8 |
| −3 4 4 | 1.7967 | 50.77 | 2 | 551.1 | 11.8 | 53.5 | 9.8 |
| 2 −6 3 | 1.7796 | 51.30 | 2 | 568.0 | 12.2 | 64.9 | 14.1 |
| 2 4 −1 | 1.7793 | 51.31 | 2 | 570.1 | 12.3 | 65.2 | 14.2 |
| −4 2 3 | 1.7769 | 51.38 | 2 | 585.0 | 12.9 | 67.8 | 15.4 |
| 2 4 −5 | 1.7419 | 52.49 | 2 | 523.2 | 9.9 | 88.7 | 25.4 |
| 4 −2 1 | 1.7413 | 52.51 | 2 | 493.6 | 8.8 | 84.0 | 22.8 |
| 0 0 8 | 1.7404 | 52.54 | 2 | 731.9 | 19.3 | 125.9 | 51.2 |
| −2 6 1 | 1.7401 | 52.55 | 2 | 520.8 | 9.7 | 88.4 | 25.2 |
| 2 −6 4 | 1.7202 | 53.20 | 2 | 201.7 | 1.4 | 51.9 | 8.5 |
| 2 4 0 | 1.7195 | 53.23 | 2 | 205.5 | 1.5 | 52.4 | 8.7 |
| −4 2 4 | 1.7169 | 53.32 | 2 | 224.4 | 1.7 | 55.5 | 9.7 |
| 1 −3 8 | 1.6851 | 54.40 | 2 | 209.6 | 1.5 | 7.7 | 0.2 |
| 1 2 6 | 1.6835 | 54.46 | 2 | 210.5 | 1.5 | 7.8 | 0.2 |
| −2 1 8 | 1.6818 | 54.52 | 2 | 202.2 | 1.4 | 6.6 | 0.1 |
| 2 4 −6 | 1.6694 | 54.96 | 2 | 370.3 | 4.4 | 76.2 | 17.4 |
| 4 −2 2 | 1.6693 | 54.96 | 2 | 396.2 | 5.1 | 80.5 | 19.4 |
| −2 6 2 | 1.6675 | 55.03 | 2 | 372.6 | 4.5 | 76.6 | 17.5 |
| 2 −1 7 | 1.6264 | 56.54 | 2 | 161.4 | 0.8 | 36.5 | 3.8 |
| 1 2 −9 | 1.6253 | 56.58 | 2 | 165.1 | 0.8 | 37.3 | 4.0 |
| −1 3 7 | 1.6237 | 56.64 | 2 | 160.8 | 0.8 | 36.6 | 3.8 |
| 3 −4 6 | 1.5595 | 59.20 | 2 | 32.2 | 0.0 | 27.2 | 2.0 |
| 0 5 −8 | 1.5594 | 59.20 | 2 | 17.4 | 0.0 | 24.6 | 1.6 |
| 3 1 4 | 1.5587 | 59.23 | 2 | 37.2 | 0.0 | 27.9 | 2.1 |
| 0 5 4 | 1.5572 | 59.29 | 2 | 27.0 | 0.0 | 26.0 | 1.8 |
| 3 1 −8 | 1.5568 | 59.31 | 2 | 36.9 | 0.0 | 27.7 | 2.0 |
| 2 −6 6 | 1.5556 | 59.36 | 2 | 318.4 | 2.8 | 69.6 | 12.9 |
| −3 4 6 | 1.5555 | 59.37 | 2 | 41.7 | 0.0 | 28.4 | 2.1 |
| 2 4 2 | 1.5544 | 59.42 | 2 | 316.3 | 2.7 | 69.2 | 12.7 |
| −4 2 6 | 1.5518 | 59.52 | 2 | 342.3 | 3.2 | 73.5 | 14.3 |
| 4 −2 4 | 1.4942 | 62.07 | 2 | 259.4 | 1.7 | 61.5 | 9.4 |
| 2 4 −8 | 1.4937 | 62.09 | 2 | 236.8 | 1.4 | 57.6 | 8.3 |
| −2 6 4 | 1.4917 | 62.18 | 2 | 233.2 | 1.3 | 57.1 | 8.1 |
| 2 −6 7 | 1.4644 | 63.48 | 2 | 468.1 | 5.1 | 84.9 | 17.4 |
| 2 4 3 | 1.4630 | 63.54 | 2 | 469.1 | 5.2 | 85.1 | 17.4 |
| −4 2 7 | 1.4606 | 63.66 | 2 | 438.8 | 4.5 | 80.1 | 15.4 |
| 4 −2 5 | 1.4032 | 66.59 | 2 | 469.8 | 4.7 | 60.1 | 8.1 |
| 2 4 −9 | 1.4025 | 66.63 | 2 | 451.1 | 4.3 | 56.7 | 7.2 |
| −2 6 5 | 1.4006 | 66.73 | 2 | 449.5 | 4.3 | 56.5 | 7.2 |
| 0 0 10 | 1.3923 | 67.18 | 2 | 159.8 | 0.5 | 45.2 | 4.5 |
| 1 7 −3 | 1.3760 | 68.08 | 2 | 118.4 | 0.3 | 33.0 | 2.4 |
| 1 −8 3 | 1.3759 | 68.09 | 2 | 108.0 | 0.2 | 31.4 | 2.1 |
| 4 3 −3 | 1.3755 | 68.11 | 2 | 89.8 | 0.2 | 28.0 | 1.7 |
| 4 −7 1 | 1.3750 | 68.14 | 2 | 83.3 | 0.1 | 27.0 | 1.6 |
| 5 0 −3 | 1.3748 | 68.15 | 2 | 73.1 | 0.1 | 25.0 | 1.4 |
| −5 5 1 | 1.3744 | 68.17 | 2 | 77.1 | 0.1 | 25.6 | 1.4 |
| 1 7 −5 | 1.3587 | 69.07 | 2 | 439.2 | 3.8 | 54.9 | 6.5 |
| 1 −8 1 | 1.3579 | 69.12 | 2 | 442.0 | 3.8 | 55.4 | 6.6 |
| 4 3 −5 | 1.3577 | 69.13 | 2 | 454.9 | 4.1 | 58.0 | 7.2 |
| 5 0 −1 | 1.3577 | 69.13 | 2 | 471.2 | 4.3 | 60.9 | 7.9 |
| 5 −5 1 | 1.3576 | 69.14 | 2 | 470.4 | 4.3 | 60.8 | 7.9 |
| −4 7 1 | 1.3568 | 69.18 | 2 | 457.1 | 4.1 | 58.4 | 7.3 |

### Limits

As a test, six supercells were drawn from the harmonic phonons' own distribution of displacements, with zero-point motion. This is the rms force that the harmonic constants miss in them, as a share of the whole, at the first of 100, 300 and 600 K where it passes 40%. A large share need not shift an element's mean frequency much.

| T (K) | All atoms of S9 | Mg | Te | I |
| --- | --- | --- | --- | --- |
| 600 | 42% | 49% | 31% | 41% |

Texture, absorption, anomalous scattering and diffuse scattering are left out. With the force constants interpolated between the supercell's own wave vectors, S9 has imaginary modes down to 0.19i THz, which are left out of any sum that meets them. At q = (0, 0, 1/2) in the conventional cell's reciprocal axes, interpolation gives 0.19i THz, and a supercell that holds that wave vector gives 0.33 THz. So that mode is an artefact of the interpolation. In S9 42% of the rms force at 600 K isn't harmonic, so its values at that temperature and above are rough. No separate long-range electric term is added to the phonons, so the splitting of longitudinal from transverse optical modes is missing at Γ and rough near it.
